# Simulated properties of V2Fe5Te2S8, polymorph S611

The nominal charges in V2Fe5Te2S8 are V +5, Fe +2, Te -2 and S -2. A structure search gave the polymorphs and their orderings their names. “The learned potential” is the interatomic potential of that search. Our DFT code, like VASP, is a plane-wave DFT code. These logs supplement a report on the compound, whose other calculations supply the inputs that aren't derived here.

S611, an ordered state, as partly relaxed in r²SCAN+rVV10 with no U, in fractional coordinates:
P1; a 3.489, b 6.057, c 29.015, α 94.2, β 92.1, γ 90.0
V 0.024 0.689 0.805
V 0.312 0.318 0.196
V 0.491 0.189 0.803
V 0.837 0.825 0.194
Fe 0.987 0.678 0.700
Fe 0.349 0.340 0.294
Fe 0.442 0.146 0.601
Fe 0.388 0.401 0.399
Fe 0.436 0.432 0.500
Fe 0.473 0.140 0.705
Fe 0.864 0.867 0.298
Fe 0.956 0.614 0.600
Fe 0.891 0.879 0.399
Fe 0.904 0.919 0.497
Te 0.093 0.844 0.951
Te 0.126 0.875 0.048
Te 0.128 0.378 0.048
Te 0.093 0.340 0.951
S 0.009 0.039 0.846
S 0.321 0.637 0.153
S 0.499 0.836 0.750
S 0.836 0.506 0.250
S 0.960 0.983 0.650
S 0.377 0.705 0.347
S 0.937 0.274 0.549
S 0.401 0.074 0.449
S 0.532 0.536 0.847
S 0.802 0.143 0.152
S 0.987 0.340 0.749
S 0.346 0.005 0.249
S 0.469 0.477 0.651
S 0.869 0.209 0.349
S 0.430 0.780 0.551
S 0.910 0.574 0.450
V has 6 S at 2.34–2.62 Å; Fe has 6 S at 2.34–2.66 Å; Te–Te contacts of 2.82–3.06 Å.
By those neighbours, the V polyhedra share edges with one another and form sheets; the Fe polyhedra share corners, edges and faces with one another and form sheets. All the bonds between cations and anions together form isolated groups and sheets.

A calculation below may use another cell or other axes, or relax the structure again.

## Magnetism of V2Fe5Te2S8, polymorph S611

These runs look for the magnetic ground state. They fix a Hubbard U, try several fillings of the open shells, and go on to compare spin orders where there are any to compare.

Starting structure, polymorph S611, from a relaxation in r²SCAN+rVV10 that didn't meet its tolerances
atoms  volume (Å³ an atom)
34     17.972

Our DFT code, linear response in r²SCAN+U, polymorph S611, in a first state, with U in = Fe 4.0 eV, V 4.0 eV, cell repeated 2×1×1
Crystal: 68 atoms, lattice volume = 1222.108 Å³
The response gave no U.

Our DFT code, linear response in r²SCAN+U, polymorph S611, in the lowest state of an earlier search, with U in = Fe 4.0 eV, V 4.0 eV, cell repeated 2×1×1
Crystal: 68 atoms, lattice volume = 1222.108 Å³
The response gave no U.

Mean energy of the shell's filled levels (eV), polymorph S611, and the U at which r²SCAN+U meets HSE06: U in + (HSE06 − at U in) / (at U in + 1 − at U in)
element  measured from                      HSE06   at U in  at U in + 1  U (eV)
Fe       the mean of the filled S p levels  -0.785  -1.987   -2.615       2.09
V        the mean of the filled S p levels  0.948   0.512    0.275        2.16

Our DFT code, linear response in r²SCAN+U, polymorph S611, in the lowest state of the search below, with U in = Fe 2.09 eV, V 2.16 eV, cell repeated 2×1×1
Crystal: 68 atoms, lattice volume = 1222.108 Å³
The response gave no U.

Mean energy of the shell's filled levels (eV), polymorph S611, and the U at which r²SCAN+U meets HSE06: U in + (HSE06 − at U in) / (at U in + 1 − at U in)
element  measured from                      HSE06   at U in  at U in + 1  U (eV)
Fe       the mean of the filled S p levels  -0.676  -0.713   -1.421       2.04
V        the mean of the filled S p levels  0.706   0.744    0.648        none

U by element, polymorph S611. The U used comes from the state before the last search, as the mean over that element's sites, and the last column is how far it moves when recalculated in that search's lowest state
element  U used (eV)  from              change (eV)
Fe       2.09         matched to HSE06  -0.05
V        2.16         matched to HSE06  no usable value

Occupation-matrix control in r²SCAN+U, polymorph S611, V with 0 electrons: 1 of 1 starts converged (the shell has 1 high-spin filling), and the lowest 1 are listed. Heights are counted from the state that the search began with, which lies below them all
start           above lowest (eV an ion)  gap (eV)  moments (μB)
↑ none, ↓ none  0.0001                    0.00      S |m| 0.09 to 0.23 V |m| 1.76 to 1.92 Fe |m| 3.41 to 3.56

Occupation-matrix control in r²SCAN+U, polymorph S611, Fe with 6 electrons: 7 of 9 starts converged (the shell has 5 high-spin fillings), and the lowest 7 are listed. Heights are counted from the state that the search began with, which lies below them all
start                         above lowest (eV an ion)  gap (eV)  moments (μB)
↑ z2 xz yz x2-y2 xy, ↓ x2-y2  0.0402                    0.00      S |m| 0.06 to 0.23 V |m| 1.85 to 2.02 Fe |m| 3.47 to 3.55
↑ z2 xz yz x2-y2 xy, ↓ xy     0.0429                    0.00      S |m| 0.06 to 0.23 V |m| 1.84 to 1.99 Fe |m| 3.45 to 3.55
↑ z2 xz yz x2-y2 xy, ↓ z2     0.0431                    0.00      S |m| 0.06 to 0.23 V |m| 1.85 to 2.01 Fe |m| 3.47 to 3.56
↑ z2 xz yz x2-y2 xy, ↓ yz     0.0432                    0.00      S |m| 0.06 to 0.23 V |m| 1.84 to 2.00 Fe |m| 3.45 to 3.55
↑ z2 xz yz x2-y2 xy, ↓ xz     0.0440                    0.00      S |m| 0.06 to 0.23 V |m| 1.85 to 2.02 Fe |m| 3.47 to 3.57
↑ z2 xz yz xy, ↓ xz yz        0.0447                    0.00      S |m| 0.06 to 0.23 V |m| 1.83 to 1.99 Fe |m| 3.45 to 3.56
↑ xz yz x2-y2 xy, ↓ xz yz     0.0453                    0.00      S |m| 0.06 to 0.23 V |m| 1.81 to 1.82 Fe |m| 3.42 to 3.55

U-ramping in r²SCAN+U, polymorph S611
share of U  E (eV)        gap (eV)
0           -99017.07895  0.0
0.1         -99015.59174  0.0
0.2         -99014.20366  0.0
0.4         -99011.6345   0.0
0.6         -99009.25514  0.0
0.8         -99007.01762  0.0
1           -99004.88923  0.0

The routes to the ground state at that U, polymorph S611. Each is named for its start, which the run is free to leave. The fillings tried have the nominal charge's count of electrons, or one within an electron of it. Where none of them beat the state that the search began with, an element's lowest filling is that state's
route                          E (eV)        gap (eV)  moments (μB)
lowest of all                  -99005.60635  0.0       V +1.96,+1.73,-1.73,-1.88 Fe |m| 3.38 to 3.47
each element's lowest filling  -99004.92156  0.0       S |m| 0.05 to 0.23 V +1.85,+2.01,+2.01,+1.85 Fe |m| 3.47 to 3.57
Our code's search              -99005.60635  0.0       V +1.96,+1.73,-1.73,-1.88 Fe |m| 3.38 to 3.47
U-ramping                      -99004.88923  0.0       S |m| 0.06 to 0.23 V +1.81,+1.82,+1.82,+1.81 Fe |m| 3.42 to 3.55

Unlike fillings after relaxation of the cell and atoms in r²SCAN+U+D4, polymorph S611. The spin orders are calculated on filling 1
state      atoms  volume (Å³ an atom)  space group  E (eV)        gap (eV)  moments (μB)
filling 1  34     19.19                P1           -99011.5647   0.0       S |m| 0.07 to 0.21 V +2.06,+1.87,+1.86,+2.03 Fe |m| 3.56 to 3.60
filling 2  34     19.191               P1           -99011.56138  0.0       S |m| 0.07 to 0.21 V +2.06,+1.87,+1.86,+2.03 Fe |m| 3.56 to 3.61

The primitive cell to which the supercells and wavevectors below refer, and its spins, polymorph S611
a =   3.5644   0.0001  -0.0002  (Å; length 3.564)
b =   0.0001   6.3044  -0.0102  (Å; length 6.304)
c =  -1.0902  -2.2403  29.0393  (Å; length 29.146)
element  fractional position   moment (μB)
V        0.0134 0.6979 0.8064  +2.06
V        0.3220 0.3279 0.1917  +1.88
V        0.5108 0.2004 0.8062  +1.86
V        0.8251 0.8268 0.1945  +2.03
Fe       0.9799 0.6595 0.7017  +3.57
Fe       0.3573 0.3579 0.2972  +3.56
Fe       0.4507 0.1171 0.6008  +3.59
Fe       0.3941 0.3906 0.3985  +3.58
Fe       0.4197 0.4164 0.4996  +3.60
Fe       0.4791 0.1573 0.7016  +3.57
Fe       0.8534 0.8570 0.2981  +3.57
Fe       0.9451 0.6170 0.6009  +3.59
Fe       0.8789 0.8910 0.3987  +3.58
Fe       0.9142 0.9163 0.4996  +3.60

Collinear spin orders in r²SCAN+U, polymorph S611: the lowest 14 of 32, each against parallel spins in its own supercell (rows of the matrix on the primitive cell)
supercell    spins           above parallel (meV a primitive cell)  gap (eV)
100/010/001  uuuudduuddduud  -1037.466                              0.00
100/010/001  uuuuuudduuuddu  -867.384                               0.00
100/010/001  ududduuddduudd  -857.938                               0.00
100/010/001  ududduududuudu  -834.646                               0.00
100/010/001  udududduuudduu  -684.596                               0.00
100/010/001  uuuudduuudduuu  -663.786                               0.00
100/010/001  uuuuddudduuduu  -661.208                               0.00
100/010/001  uduuuddduudddu  -631.391                               0.00
100/010/001  ududdddduuuudd  -621.504                               0.00
100/010/001  uuuuddduuuuudd  -604.286                               0.00
100/010/001  ududddudduuuuu  -547.245                               0.00
100/010/001  udduduuududddu  -532.866                               0.00
100/010/001  ududdduuduuudu  -514.009                               0.00
100/010/001  ududuududddddu  -497.120                               0.00

The order that is called the lowest from here on, polymorph S611
uuuudduuddduud in 100/010/001

Heisenberg fit, E = −Σ J s·s′ over pairs of unit spins within 11.75 Å, polymorph S611: 32 orders, rms energy 535.141 meV, rms miss of an order that is left out 18.751 meV
pair   distance (Å)  pairs a cell  J (meV)         error (meV)
Fe–Fe  2.92–2.94     6             -9.022          2.224
Fe–Fe  3.56–3.65     36            1.776           0.637
Fe–Fe  4.59–4.72     36            -6.633          0.396
Fe–Fe  5.08–5.12     6             -18.154         0.531
Fe–Fe  5.85–5.88     2             -1.059          1.252
Fe–Fe  6.16–6.30     54            -0.765          0.632
Fe–Fe  6.80–6.99     46            -0.946          0.339
Fe–Fe  7.02–7.22     21            -0.234          0.374
Fe–Fe  7.22–7.24     23            not determined
Fe–Fe  7.69–7.88     36            not determined
Fe–Fe  7.97–8.15     36            not determined
Fe–Fe  8.49–8.67     11            not determined
Fe–Fe  8.69–8.77     5             not determined
Fe–Fe  8.92–9.09     14            not determined
Fe–Fe  9.22–9.40     14            not determined
Fe–Fe  9.42–9.62     84            not determined
Fe–Fe  9.63–9.76     22            not determined
Fe–Fe  9.84–10.04    58            not determined
Fe–Fe  10.04–10.23   23            not determined
Fe–Fe  10.25–10.44   24            not determined
Fe–Fe  10.45–10.48   3             not determined
Fe–Fe  10.68–10.88   52            not determined
Fe–Fe  10.89–11.08   15            not determined
Fe–Fe  11.09–11.29   44            not determined
Fe–Fe  11.29–11.46   21            not determined
Fe–Fe  11.51–11.63   24            not determined
Fe–V   3.01–3.06     4             -10.930         2.266
Fe–V   4.66–4.80     24            -1.802          0.349
Fe–V   5.93–6.00     4             0.371           0.949
Fe–V   6.87–7.06     48            0.187           0.267
Fe–V   7.73–7.91     24            not determined
Fe–V   8.54–8.72     23            not determined
Fe–V   8.76–8.94     3             not determined
Fe–V   9.14–9.33     15            not determined
Fe–V   9.34–9.53     17            not determined
Fe–V   9.55–9.70     10            not determined
Fe–V   9.81–10.00    33            not determined
Fe–V   10.01–10.16   21            not determined
Fe–V   10.44–10.49   12            not determined
Fe–V   10.78–10.95   11            not determined
Fe–V   11.02–11.22   31            not determined
Fe–V   11.23–11.43   48            not determined
Fe–V   11.43–11.62   12            not determined
Fe–V   11.63–11.71   6             not determined
V–V    3.56–3.64     12            7.525           1.700
V–V    6.19–6.30     12            not determined
V–V    7.13–7.24     12            not determined
V–V    9.44–9.64     22            not determined
V–V    9.64–9.64     2             not determined
V–V    10.69–10.88   12            not determined
V–V    11.25–11.32   2             not determined
V–V    11.46–11.66   4             not determined
V–V    11.70–11.70   1             not determined

Classical Monte Carlo on the fitted couplings, without anisotropy, polymorph S611. Those that aren't determined keep the damped fit's own values. The order parameter m is the root of the spins' share in their strongest wavevector, and the other columns are the largest cell's. χ is from the net moment's mean square with nothing subtracted, so in a cell with a net moment it grows with the cell
T (K)  m, 896 spins  m, 1680 spins  m, 3584 spins  C (k_B a spin)  χ (μB/T a spin)  net moment / saturation  wavevector
23.2   0.915         0.730          0.907          0.96            0.0814           0.016                    0 0 0
30.9   0.777         0.951          0.889          0.81            0.0628           0.016                    0 0 0
41     0.736         0.812          0.732          1.05            0.035            0.013                    0 0 0
50.6   0.827         0.871          0.897          0.94            0.0433           0.017                    0 0 0
67.2   0.721         0.739          0.790          1.13            0.0161           0.011                    0 0 0.5
83.1   0.772         0.785          0.783          1.22            0.0244           0.016                    0 0 0
110    0.719         0.751          0.709          0.97            0.0091           0.011                    0 0 0.5
146    0.677         0.694          0.621          1.14            0.00999          0.013                    0 0 0
181    0.620         0.607          0.581          1.12            0.00807          0.013                    0 0 0
240    0.475         0.452          0.470          1.69            0.00413          0.010                    0 0 0
300    0.276         0.223          0.167          1.14            0.0036           0.011                    0 0 0
394    0.212         0.162          0.117          0.20            0.00327          0.012                    0.062 0 0.5
523    0.207         0.155          0.109          0.08            0.00307          0.013                    0.062 0 0.5

Peaks in that Monte Carlo, polymorph S611
spins  peak of m's variance (K)  maximum of smoothed C (K)  its height (k_B a spin)
896    44.17                     258                        1.81
1680   147.99                    258                        1.69
3584   76.56                     240                        1.69
peak of m's variance for 8 sets of couplings drawn from the fit's errors, each cooled through half as many temperatures, 896 spins (K): 95.22, 113.68, 117.37, 106.46, 187.26, 125.34, 113.19, 61.77
their standard deviation (K): 35.13
m at the lowest temperature (2 K), from the smallest cell to the largest: 0.943, 0.892, 0.997
the largest cell's strongest wavevector at the 32 temperatures below the peak: 0 0 0 at 29; 0 0 0.5 at 3
its highest m there: 0.997
m stays large well above the peak of its variance, so that peak may lie below the temperature at which the order is lost
changes of that wavevector where m > 0.7: 33.12–35.55 K, [0.0, 0.0, 0.0] to [0.0, 0.0, 0.5]; 35.55–38.16 K, [0.0, 0.0, 0.5] to [0.0, 0.0, 0.0]; 62.61–67.2 K, [0.0, 0.0, 0.0] to [0.0, 0.0, 0.5]

The lowest order after its own relaxation in r²SCAN+U+D4, polymorph S611
state         atoms  volume (Å³ an atom)  space group  E (eV)        gap (eV)  moments (μB)
lowest order  34     18.863               P1           -99012.67485  0.0       S |m| 0.00 to 0.11 V +1.98,+1.81,+1.79,+1.96 Fe |m| 3.45 to 3.48



Our DFT code, the lowest of the runs with spin–orbit coupling, polymorph S611. Fully relativistic potentials give this energy a zero of its own.
r²SCAN+U gives a shell that isn't half full too little orbital moment, in an f shell by several times, so its orbital and total moments here are unreliable
Magnetization: |M| = 0.5595 μB,  M = (+0.5595, -0.0022, +0.0063) μB
E sigma→0 (E₀):  -98941.275653 eV
--- Hubbard shell moments (per corrected site; Tr N in electrons; μ in μ_B) ---
  shell 0 (V): Tr N=3.5768  μ_S=(+2.3236, -0.0001, -0.0001)  μ_L=(-0.0356, +0.0009, -0.0003)  μ=(+2.2881, +0.0008, -0.0004)
  shell 1 (V): Tr N=3.5201  μ_S=(+2.1444, -0.0001, +0.0000)  μ_L=(-0.0369, +0.0013, -0.0009)  μ=(+2.1075, +0.0012, -0.0009)
  shell 2 (V): Tr N=3.5219  μ_S=(+2.1414, -0.0000, -0.0000)  μ_L=(-0.0362, +0.0011, +0.0003)  μ=(+2.1052, +0.0011, +0.0003)
  shell 3 (V): Tr N=3.5800  μ_S=(+2.3419, +0.0001, +0.0000)  μ_L=(-0.0338, +0.0004, +0.0005)  μ=(+2.3081, +0.0005, +0.0006)
  shell 4 (Fe): Tr N=6.3902  μ_S=(-3.5321, -0.0000, +0.0003)  μ_L=(-0.0580, +0.0004, +0.0067)  μ=(-3.5902, +0.0004, +0.0070)
  (the other shells' lines are left out)

On the structure relaxed in HSE06+D4, polymorph S611 (34 atoms, P1, 17.971 Å³ an atom). The gaps are between the points of a coarse k-mesh, and so are upper limits
method and order          E (eV)        gap (eV)  net moment (μB)  moments (μB)
HSE06+D4, lowest order    -98845.23842  0.0       8.67             S |m| 0.00 to 0.10 V +1.85,+1.76,+1.73,+1.90 Fe |m| 0.01 to 3.48
HSE06+D4, parallel spins  -98851.38362  0.0       48.0             S |m| 0.03 to 0.22 V +1.73,+1.78,+1.75,+1.93 Fe |m| 3.46 to 3.60
runs in which some moments turned over or changed size, to under a third, and which so ended in another state than they started in: the first row
runs in which an ion fell to a lower spin than it had in that relaxation, so that their energies don't compare spin orders: the first row

The lowest order's own cell after that relaxation, and its moments over 0.3 μB, polymorph S611
a =   3.4339   0.0006   0.0550  (Å; length 3.434)
b =   0.0012   6.1780  -0.0053  (Å; length 6.178)
c =  -0.5894  -2.1729  28.7933  (Å; length 28.881)
element  fractional position   moment (μB)
V        0.8930 0.7034 0.8084  +1.81
V        0.3714 0.3196 0.1894  +1.81
V        0.3952 0.2017 0.8107  +1.73
V        0.8748 0.8237 0.1897  +1.81
Fe       0.8880 0.6582 0.7041  -3.45
Fe       0.3745 0.3504 0.2940  -3.45
Fe       0.3839 0.1270 0.6012  +3.46
Fe       0.3839 0.3914 0.3975  +3.45
Fe       0.3860 0.4263 0.4992  -3.46
Fe       0.3946 0.1619 0.7037  -3.46
Fe       0.8800 0.8488 0.2943  -3.45
Fe       0.8938 0.6270 0.6005  +3.46
Fe       0.8777 0.8922 0.3976  +3.45
Fe       0.8838 0.9266 0.4991  -3.46

Our DFT code, HSE06+D4, polymorph S611: the lowest order once more, with slower mixing, since none of the final hybrid runs ended in it. It is on the structure that r²SCAN+U+D4 relaxed, at 500 eV and on a 3×2×1 k-mesh
Crystal: 34 atoms, lattice volume = 641.343 Å³
Magnetization: 0.3333 μB (186.1667 up, 185.8333 down)
Absolute magnetization: 46.4897 μB (∫|ρ↑−ρ↓|, with the PAW one-centre terms)
E sigma→0 (E₀):  -98852.358329 eV
gap on that mesh (eV): 0.000
element  moment in r²SCAN+U (μB)  in HSE06 (μB)
V        +1.99                    +1.77
V        +1.81                    +1.76
V        +1.79                    +1.75
V        +1.96                    +1.89
Fe       -3.48                    -3.52
Fe       -3.47                    -3.50
Fe       +3.46                    +3.49
Fe       +3.45                    +3.49
Fe       -3.46                    -3.49
Fe       -3.48                    -3.52
Fe       -3.46                    -3.47
Fe       +3.46                    +3.49
Fe       +3.45                    +3.48
Fe       -3.46                    -3.49
this energy is below that of the earlier row "HSE06+D4, lowest order", so that run had converged to an excited state, and isn't the hybrid's ground state

### Limits

An order is the lowest only among the collinear ones that were tried, and on the one state of the open shells that they started from. Any temperature is for classical spins with fitted couplings. For an open f shell that isn't half filled, those leave out the shell's large anisotropy, and the temperature is no prediction.

## Thermal expansion and heat capacity of polymorph S611

The phonons here are calculated in the learned interatomic potential that was used for the structure search.

A harmonic crystal doesn't expand. A real one does because its frequencies change with strain, so that straining it can lower the phonons' free energy at the cost of some elastic energy. Two routes are taken. The first expands to first order about the static structure, which gives every direction. The second finds the least of the free energy over several volumes, which also gives the bulk modulus against temperature, but it keeps the static shape of the cell at each volume. Neither includes the change of frequency that the phonons' own amplitudes bring.

### Polymorph S611

The structure (P1, 34 atoms) was taken from DFT and relaxed again in the learned potential, since phonons need a structure at rest in the forces that are used. Its volume went from 17.972 to 17.823 Å³ per atom, a change of −0.8%, and the furthest that an atom moved within the cell was 0.301 Å. The conventional cell is then a = 3.474, b = 6.096 and c = 28.738 Å, with α = 94.1°, β = 93.4° and γ = 90.0°.

The force constants come from moving each of the 34 atoms of the primitive cell by ±0.02 Å along three axes, in a supercell of 2278 atoms whose shortest repeat is 36.5 Å. On a mesh of 20×10×2 wave vectors, which avoids Γ, the frequencies reach 10.06 THz and average 5.53 THz. As interpolated, the lowest is imaginary, at 2.23i THz, and the 0.26% of the modes that are imaginary or under 0.1 THz are left out of every sum.

The softest interpolated modes were calculated again in supercells that hold their wave vectors, which are given in the conventional cell's reciprocal axes.

| q | Atoms in the supercell | Lowest mode as interpolated (THz) | Calculated directly (THz) |
| --- | --- | --- | --- |
| (−1/5, −4/15, −4/15) | 510 | 2.30i | 2.27i |
| (1/4, 1/4, 0) | 136 | 2.13i | 2.12i |

The mesh's modes are spread as follows, per atom of the crystal. Each mode is divided among the elements by their shares of its kinetic energy.

| Frequency (THz) | All | S | V | Fe | Te |
| --- | --- | --- | --- | --- | --- |
| 0.00 to 0.34 | 0.0025 | 0.0001 | 0.0000 | 0.0001 | 0.0024 |
| 0.34 to 0.67 | 0.0181 | 0.0011 | 0.0004 | 0.0011 | 0.0154 |
| 0.67 to 1.01 | 0.0365 | 0.0018 | 0.0010 | 0.0016 | 0.0321 |
| 1.01 to 1.34 | 0.0400 | 0.0034 | 0.0019 | 0.0035 | 0.0311 |
| 1.34 to 1.68 | 0.0663 | 0.0070 | 0.0046 | 0.0072 | 0.0475 |
| 1.68 to 2.01 | 0.0700 | 0.0091 | 0.0063 | 0.0114 | 0.0432 |
| 2.01 to 2.35 | 0.1091 | 0.0225 | 0.0179 | 0.0478 | 0.0210 |
| 2.35 to 2.68 | 0.1781 | 0.0331 | 0.0316 | 0.0860 | 0.0274 |
| 2.68 to 3.02 | 0.1772 | 0.0319 | 0.0348 | 0.0833 | 0.0271 |
| 3.02 to 3.35 | 0.1803 | 0.0303 | 0.0375 | 0.0887 | 0.0237 |
| 3.35 to 3.69 | 0.1729 | 0.0291 | 0.0400 | 0.0972 | 0.0066 |
| 3.69 to 4.02 | 0.1676 | 0.0182 | 0.0266 | 0.1201 | 0.0028 |
| 4.02 to 4.36 | 0.1188 | 0.0172 | 0.0268 | 0.0711 | 0.0037 |
| 4.36 to 4.69 | 0.0734 | 0.0063 | 0.0065 | 0.0580 | 0.0026 |
| 4.69 to 5.03 | 0.0653 | 0.0059 | 0.0024 | 0.0568 | 0.0001 |
| 5.03 to 5.36 | 0.0650 | 0.0026 | 0.0006 | 0.0255 | 0.0363 |
| 5.36 to 5.70 | 0.0426 | 0.0074 | 0.0003 | 0.0132 | 0.0218 |
| 5.70 to 6.03 | 0.0612 | 0.0480 | 0.0003 | 0.0129 | 0.0000 |
| 6.03 to 6.37 | 0.0418 | 0.0346 | 0.0003 | 0.0069 | 0.0000 |
| 6.37 to 6.70 | 0.0629 | 0.0526 | 0.0009 | 0.0093 | 0.0000 |
| 6.70 to 7.04 | 0.0629 | 0.0554 | 0.0013 | 0.0062 | 0.0000 |
| 7.04 to 7.38 | 0.0965 | 0.0826 | 0.0022 | 0.0117 | 0.0000 |
| 7.38 to 7.71 | 0.1263 | 0.1097 | 0.0034 | 0.0132 | 0.0000 |
| 7.71 to 8.05 | 0.1084 | 0.0927 | 0.0040 | 0.0116 | 0.0000 |
| 8.05 to 8.38 | 0.1566 | 0.1305 | 0.0139 | 0.0122 | 0.0000 |
| 8.38 to 8.72 | 0.1687 | 0.1402 | 0.0196 | 0.0088 | 0.0000 |
| 8.72 to 9.05 | 0.1875 | 0.1603 | 0.0203 | 0.0068 | 0.0000 |
| 9.05 to 9.39 | 0.1307 | 0.1157 | 0.0104 | 0.0046 | 0.0000 |
| 9.39 to 9.72 | 0.1460 | 0.1236 | 0.0174 | 0.0050 | 0.0000 |
| 9.72 to 10.06 | 0.0587 | 0.0387 | 0.0194 | 0.0006 | 0.0000 |

#### Heat capacity and entropy

With x = hν/kT, a mode adds k·x²eˣ/(eˣ − 1)² to the heat capacity, k[x/(eˣ − 1) − ln(1 − e⁻ˣ)] to the entropy, and hν/2 + kT ln(1 − e⁻ˣ) to the free energy. These are averaged over the mesh, and given per atom. The mean square frequency is 38.15 THz², which corresponds to a Debye temperature of (h/k)·√(5⟨ν²⟩/3) = 383 K.

| T (K) | Free energy (meV) | Energy (meV) | Entropy (k) | Cv (k) | Cv (J/(g K)) |
| --- | --- | --- | --- | --- | --- |
| 0 | 34.33 | 34.33 | 0.0000 | 0.0000 | 0.0000 |
| 30 | 34.19 | 34.63 | 0.1705 | 0.3701 | 0.0586 |
| 40 | 33.99 | 35.05 | 0.3095 | 0.6078 | 0.0962 |
| 50 | 33.65 | 35.68 | 0.4700 | 0.8366 | 0.1324 |
| 75 | 32.17 | 38.04 | 0.9080 | 1.3421 | 0.2125 |
| 100 | 29.74 | 41.39 | 1.3518 | 1.7445 | 0.2762 |
| 125 | 26.36 | 45.48 | 1.7750 | 2.0437 | 0.3236 |
| 150 | 22.11 | 50.13 | 2.1678 | 2.2595 | 0.3577 |
| 200 | 11.24 | 60.51 | 2.8587 | 2.5289 | 0.4004 |
| 250 | −2.37 | 71.75 | 3.4405 | 2.6778 | 0.4239 |
| 300 | −18.29 | 83.50 | 3.9372 | 2.7665 | 0.4380 |
| 350 | −36.20 | 95.55 | 4.3682 | 2.8229 | 0.4469 |
| 400 | −55.86 | 107.80 | 4.7478 | 2.8608 | 0.4529 |
| 450 | −77.06 | 120.18 | 5.0864 | 2.8874 | 0.4571 |
| 500 | −99.64 | 132.67 | 5.3916 | 2.9067 | 0.4602 |
| 600 | −148.46 | 157.84 | 5.9241 | 2.9323 | 0.4642 |
| 700 | −201.51 | 183.18 | 6.3773 | 2.9479 | 0.4667 |
| 800 | −258.20 | 208.63 | 6.7717 | 2.9581 | 0.4683 |
| 900 | −318.09 | 234.15 | 7.1205 | 2.9652 | 0.4694 |
| 1000 | −380.82 | 259.72 | 7.4332 | 2.9702 | 0.4702 |

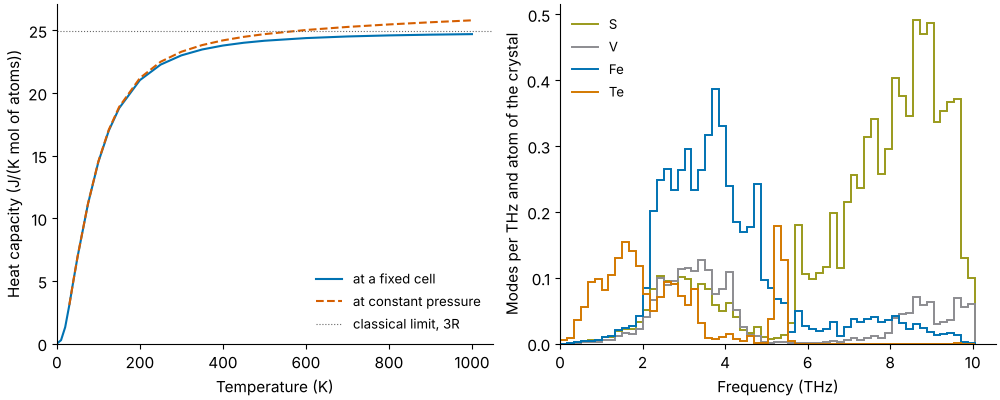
The lattice's heat capacity in S611 (left), and the density of the phonons from which it comes, divided among the elements by their shares of each mode's kinetic energy (right).

#### Stiffness

The cell was strained by ±0.6% in each of the six Voigt directions, with shears as engineering strains, and its atoms were relaxed each time. x, y and z are the Cartesian axes in which the conventional cell's unit vectors are a = (1.000, 0.000, −0.012), b = (0.000, 1.000, 0.001), c = (−0.049, −0.072, 0.996). Stresses are in GPa, and positive in tension.

| Strain | xx | yy | zz | yz | xz | xy | Energy (meV/atom) | Largest shift (Å) |
| --- | --- | --- | --- | --- | --- | --- | --- | --- |
| +xx | 0.498 | 0.176 | 0.159 | −0.002 | −0.003 | 0.000 | 0.167 | 0.017 |
| −xx | −0.521 | −0.170 | −0.161 | 0.002 | 0.005 | 0.000 | 0.172 | 0.017 |
| +yy | 0.175 | 0.643 | 0.162 | 0.002 | 0.001 | 0.000 | 0.218 | 0.018 |
| −yy | −0.172 | −0.667 | −0.164 | −0.003 | 0.001 | 0.000 | 0.223 | 0.018 |
| +zz | 0.152 | 0.155 | 0.647 | −0.001 | 0.007 | 0.000 | 0.218 | 0.023 |
| −zz | −0.167 | −0.170 | −0.682 | 0.000 | −0.004 | 0.000 | 0.228 | 0.021 |
| +yz | −0.003 | −0.001 | −0.006 | 0.075 | 0.001 | −0.001 | 0.026 | 0.047 |
| −yz | 0.001 | −0.005 | −0.004 | −0.074 | 0.001 | 0.001 | 0.026 | 0.047 |
| +xz | −0.005 | −0.002 | 0.003 | 0.000 | 0.013 | 0.000 | 0.005 | 0.059 |
| −xz | 0.003 | −0.002 | −0.008 | 0.000 | −0.012 | 0.000 | 0.003 | 0.059 |
| +xy | −0.001 | −0.003 | 0.000 | −0.001 | 0.000 | 0.161 | 0.056 | 0.005 |
| −xy | −0.001 | −0.003 | 0.000 | 0.001 | 0.002 | −0.162 | 0.056 | 0.005 |

Each column of the stiffness is the difference between two such stresses over 0.012. So C₁₁ = (0.498 − (−0.521))/0.012 = 84.9 GPa. Making the matrix symmetric and giving it the relaxed structure's symmetry changes no entry by more than 0.1 GPa.

| C (GPa) | xx | yy | zz | yz | xz | xy |
| --- | --- | --- | --- | --- | --- | --- |
| xx | 84.9 | 28.9 | 26.6 | −0.3 | −0.7 | 0.0 |
| yy | 28.9 | 109.2 | 27.1 | 0.3 | −0.1 | 0.0 |
| zz | 26.6 | 27.1 | 110.7 | −0.1 | 0.9 | 0.0 |
| yz | −0.3 | 0.3 | −0.1 | 12.4 | 0.0 | −0.2 |
| xz | −0.7 | −0.1 | 0.9 | 0.0 | 2.1 | −0.1 |
| xy | 0.0 | 0.0 | 0.0 | −0.2 | −0.1 | 26.9 |

Its least eigenvalue is 2.1 GPa, so it resists every strain. Its inverse is the compliance S, and one over the sum of S's upper left nine entries is the static bulk modulus under even pressure, 51.5 GPa.

#### Grüneisen parameters

The force constants were calculated again in each of the twelve strained cells. A mode with eigenvector e and angular frequency ω then has γᵢ = −⟨e|∂D/∂εᵢ|e⟩/(2ω²) = −∂ln ω/∂εᵢ, where D is the dynamical matrix, and its volume parameter is the mean of γ along x, y and z. The optical modes at Γ are these. Modes within 0.005 THz share their mean. No separate long-range electric term is added to the phonons, so the splitting of longitudinal from transverse optical modes is missing at Γ and rough near it.

| Mode | THz | Mostly | γ xx | γ yy | γ zz | γ volume |
| --- | --- | --- | --- | --- | --- | --- |
| 4 | 0.19 | Te 71% | 10.56 | 17.99 | 21.52 | 16.69 |
| 5 | 0.34 | Te 71% | 2.23 | 8.77 | 10.65 | 7.22 |
| 6 | 0.76 | S 43% | 2.31 | 1.54 | 2.75 | 2.20 |
| 7 | 0.81 | S 42% | 1.00 | 3.93 | 4.06 | 3.00 |
| 8 | 1.08 | Te 100% | 3.31 | −10.44 | −0.23 | −2.45 |
| 9 | 1.26 | Te 66% | 2.44 | 1.56 | 7.04 | 3.68 |
| 10 | 1.37 | Te 98% | −1.79 | 1.32 | −1.81 | −0.76 |
| 11 | 1.43 | Te 100% | −0.75 | −0.36 | −0.63 | −0.58 |
| 12 | 1.50 | S 39% | 1.14 | 2.91 | 2.73 | 2.26 |
| 13 | 1.51 | S 39% | 2.73 | 1.46 | 2.82 | 2.34 |
| 14 | 1.75 | S 40% | 1.34 | 1.21 | 3.30 | 1.95 |
| 15 | 1.78 | Te 98% | 1.09 | −1.17 | 3.52 | 1.15 |
| 16 | 1.80 | Te 100% | 0.55 | −4.36 | −0.59 | −1.47 |
| 17 | 2.17 | Fe 72% | −3.65 | −4.85 | −1.69 | −3.40 |
| 18 | 2.25 | Fe 82% | 0.13 | −2.59 | −0.97 | −1.14 |
| 19 | 2.28 | Fe 49% | 1.01 | 2.50 | 2.40 | 1.97 |
| 20 | 2.31 | Fe 50% | 2.45 | 1.06 | 2.46 | 1.99 |
| 21 | 2.49 | Fe 36% | −1.31 | −2.41 | −1.67 | −1.80 |
| 22 | 2.62 | Te 68% | 4.56 | 2.29 | −4.00 | 0.95 |
| 23 | 2.64 | Fe 69% | 0.80 | −1.65 | −0.53 | −0.46 |
| 24 | 2.83 | S 30% | 1.98 | 1.71 | 1.15 | 1.61 |
| 25 | 2.87 | Fe 49% | 0.98 | −1.69 | −0.37 | −0.36 |
| 26 | 2.88 | V 39% | −1.32 | −1.88 | 1.02 | −0.73 |
| 27 | 2.96 | Fe 60% | 0.22 | 1.74 | 1.63 | 1.20 |
| 28 | 3.00 | Fe 85% | −1.31 | 2.63 | −0.39 | 0.31 |
| 29 | 3.01 | Fe 62% | 2.20 | 0.77 | 2.30 | 1.76 |
| 30 | 3.17 | Fe 39% | 1.35 | −0.85 | 0.16 | 0.22 |
| 31 | 3.38 | Fe 58% | −0.42 | 1.01 | 1.21 | 0.60 |
| 32 | 3.46 | Fe 75% | 1.31 | 1.77 | 0.43 | 1.17 |
| 33 | 3.47 | Fe 52% | 1.31 | 1.77 | 0.43 | 1.17 |
| 34 | 3.48 | Fe 62% | −0.40 | 1.21 | 1.71 | 0.84 |
| 35 | 3.53 | Fe 72% | 2.40 | 0.72 | 2.18 | 1.77 |
| 36 | 3.54 | Fe 73% | 1.20 | 2.50 | −0.28 | 1.14 |
| 37 | 3.75 | Fe 61% | 0.15 | 2.12 | 0.94 | 1.07 |
| 38 | 3.76 | Fe 79% | 0.48 | 2.66 | 0.49 | 1.21 |
| 39 | 3.78 | Fe 68% | 1.71 | 0.14 | 1.17 | 1.01 |
| 40 | 3.80 | Fe 69% | 0.82 | 1.63 | 0.93 | 1.13 |
| 41 | 3.89 | Fe 83% | 0.70 | 2.44 | 0.23 | 1.13 |
| 42 | 3.91 | Fe 58% | 0.91 | 2.53 | 1.67 | 1.70 |
| 43 | 3.92 | Fe 94% | 2.18 | 0.48 | 1.95 | 1.53 |
| 44 | 3.94 | V 46% | 0.70 | 2.70 | 1.07 | 1.49 |
| 45 | 4.04 | Fe 91% | 1.69 | 0.20 | 1.45 | 1.11 |
| 46 | 4.15 | Te 91% | 0.33 | 3.60 | −2.01 | 0.64 |
| 47 | 4.20 | Fe 50% | −0.72 | −0.08 | 0.17 | −0.21 |
| 48 | 4.69 | Fe 68% | 0.87 | 1.05 | 0.08 | 0.67 |
| 49 | 4.79 | Fe 69% | −0.52 | 0.17 | 0.54 | 0.06 |
| 50 | 5.16 | Te 97% | −0.65 | −0.20 | 1.62 | 0.26 |
| 51 | 5.24 | Te 99% | −1.57 | −0.67 | 1.02 | −0.41 |
| 52 | 5.42 | S 77% | 0.33 | 3.41 | 2.81 | 2.18 |
| 53 | 5.55 | Fe 85% | 0.25 | 0.29 | 0.01 | 0.19 |
| 54 | 5.60 | S 75% | 2.80 | 0.69 | 2.68 | 2.06 |
| 55 | 5.61 | Fe 86% | 0.79 | 0.66 | 0.34 | 0.60 |
| 56 | 5.88 | S 79% | 1.64 | 0.99 | 2.58 | 1.74 |
| 57 | 6.07 | S 93% | 2.24 | 2.38 | 1.51 | 2.04 |
| 58 | 6.14 | Fe 90% | 1.01 | 1.45 | −0.13 | 0.77 |
| 59 | 6.48 | S 63% | 2.19 | 1.71 | 1.04 | 1.65 |
| 60 | 6.56 | S 83% | 2.06 | 0.86 | 2.29 | 1.74 |
| 61 | 6.87 | S 95% | 1.73 | 1.85 | 1.21 | 1.60 |
| 62 | 7.00 | S 85% | 1.92 | 1.02 | 1.95 | 1.63 |
| 63 | 7.04 | S 87% | 0.74 | 1.53 | 1.75 | 1.34 |
| 64 | 7.10 | S 87% | 1.48 | 0.83 | 1.79 | 1.37 |
| 65 | 7.16 | S 82% | 0.87 | 1.63 | 1.69 | 1.40 |
| 66 | 7.20 | S 90% | 1.56 | 1.17 | 1.36 | 1.37 |
| 67 | 7.26 | S 74% | 0.89 | 1.88 | 1.43 | 1.40 |
| 68 | 7.27 | S 87% | 1.63 | 1.13 | 1.60 | 1.45 |
| 69 | 7.33 | S 74% | 1.58 | 1.17 | 0.98 | 1.25 |
| 70 | 7.36 | S 75% | 1.83 | 0.90 | 1.60 | 1.44 |
| 71 | 7.42 | S 81% | 1.71 | 1.19 | 1.35 | 1.41 |
| 72 | 7.50 | S 87% | 0.87 | 1.38 | 1.65 | 1.30 |
| 73 | 7.50 | S 87% | 0.87 | 1.38 | 1.65 | 1.30 |
| 74 | 7.55 | S 85% | 1.43 | 0.66 | 1.51 | 1.20 |
| 75 | 7.55 | S 86% | 1.43 | 0.66 | 1.51 | 1.20 |
| 76 | 7.69 | S 88% | 1.25 | 1.20 | 1.31 | 1.25 |
| 77 | 7.79 | S 83% | 1.11 | 0.85 | 1.00 | 0.98 |
| 78 | 7.96 | S 85% | 1.41 | 0.85 | 1.32 | 1.19 |
| 79 | 8.09 | S 82% | 0.96 | 0.96 | 1.20 | 1.04 |
| 80 | 8.21 | S 81% | 1.11 | 1.00 | 0.69 | 0.93 |
| 81 | 8.31 | S 80% | 0.89 | 0.95 | 1.24 | 1.03 |
| 82 | 8.65 | S 71% | 0.54 | 0.67 | 0.84 | 0.69 |
| 83 | 8.68 | S 73% | 0.58 | 0.75 | 0.94 | 0.76 |
| 84 | 8.78 | S 79% | −0.04 | 0.33 | −0.16 | 0.04 |
| 85 | 8.79 | S 79% | −0.10 | 0.18 | −0.26 | −0.06 |
| 86 | 8.84 | S 86% | 0.64 | 0.47 | 0.55 | 0.55 |
| 87 | 8.92 | S 66% | −0.05 | 0.81 | 0.32 | 0.36 |
| 88 | 8.94 | S 78% | 0.12 | 1.14 | 0.49 | 0.58 |
| 89 | 9.00 | S 82% | 0.29 | 1.52 | 0.80 | 0.87 |
| 90 | 9.11 | S 58% | 0.18 | 0.51 | 0.81 | 0.50 |
| 91 | 9.11 | S 58% | 0.18 | 0.51 | 0.81 | 0.50 |
| 92 | 9.16 | S 95% | 0.80 | 0.86 | 0.80 | 0.82 |
| 93 | 9.20 | S 97% | 0.76 | 0.82 | 0.85 | 0.81 |
| 94 | 9.43 | S 81% | 1.02 | 0.90 | 0.47 | 0.80 |
| 95 | 9.49 | S 78% | 1.11 | 0.75 | 0.48 | 0.78 |
| 96 | 9.51 | S 79% | 1.07 | 0.70 | 0.42 | 0.73 |
| 97 | 9.59 | S 91% | 0.80 | 1.20 | 0.81 | 0.94 |
| 98 | 9.63 | S 95% | 0.68 | 1.51 | 0.87 | 1.02 |
| 99 | 9.67 | S 86% | 0.90 | 1.59 | 0.70 | 1.06 |
| 100 | 9.71 | S 84% | 0.86 | 1.17 | 0.63 | 0.89 |
| 101 | 9.82 | S 62% | 1.54 | 1.40 | 0.83 | 1.26 |
| 102 | 9.89 | S 59% | 1.76 | 1.69 | 0.72 | 1.39 |

Over the whole mesh, with the branches numbered by frequency at each wave vector:

| Branch | Range (THz) | Mean γ | Its standard deviation | Heat capacity at 300 K (k) | Mostly |
| --- | --- | --- | --- | --- | --- |
| 1 | 2.23i to 1.76 | 6.95 | 10.96 | 0.739 | Te 99% |
| 2 | 0.06i to 1.88 | 8.02 | 10.96 | 0.988 | Te 94% |
| 3 | 0.35 to 1.99 | 4.47 | 3.99 | 0.997 | Te 92% |
| 4 | 0.50 to 2.14 | 2.62 | 3.15 | 0.996 | Te 88% |
| 5 | 0.57 to 2.19 | 1.00 | 1.67 | 0.994 | Te 78% |
| 6 | 0.83 to 2.27 | 1.07 | 1.59 | 0.994 | Te 73% |
| 7 | 0.86 to 2.47 | 0.26 | 1.75 | 0.992 | Te 36% |
| 8 | 1.05 to 2.50 | −0.58 | 1.47 | 0.991 | Fe 41% |
| 9 | 1.16 to 2.54 | −0.77 | 1.48 | 0.991 | Fe 43% |
| 10 | 1.36 to 2.55 | −0.61 | 1.33 | 0.990 | Fe 39% |
| 11 | 1.41 to 2.60 | −0.03 | 1.51 | 0.990 | Fe 35% |
| 12 | 1.47 to 2.62 | −0.17 | 1.45 | 0.989 | Fe 39% |
| 13 | 1.54 to 2.71 | 0.17 | 1.45 | 0.989 | Fe 41% |
| 14 | 1.65 to 2.77 | −0.11 | 1.34 | 0.988 | Fe 45% |
| 15 | 1.82 to 2.80 | −0.27 | 1.22 | 0.987 | Fe 42% |
| 16 | 1.90 to 2.85 | −0.30 | 1.35 | 0.986 | Fe 46% |
| 17 | 2.18 to 2.93 | −0.52 | 1.32 | 0.986 | Fe 51% |
| 18 | 2.23 to 2.96 | −0.14 | 1.29 | 0.985 | Fe 47% |
| 19 | 2.26 to 2.99 | −0.13 | 1.08 | 0.985 | Fe 48% |
| 20 | 2.31 to 3.12 | 0.09 | 0.89 | 0.984 | Fe 47% |
| 21 | 2.50 to 3.14 | −0.13 | 0.87 | 0.983 | Fe 49% |
| 22 | 2.53 to 3.18 | 0.29 | 0.69 | 0.983 | Fe 45% |
| 23 | 2.54 to 3.21 | 0.24 | 0.55 | 0.982 | Fe 49% |
| 24 | 2.71 to 3.23 | 0.27 | 0.52 | 0.981 | Fe 50% |
| 25 | 2.73 to 3.27 | 0.40 | 0.56 | 0.981 | Fe 47% |
| 26 | 2.81 to 3.36 | 0.40 | 0.47 | 0.980 | Fe 52% |
| 27 | 2.88 to 3.39 | 0.54 | 0.51 | 0.979 | Fe 49% |
| 28 | 2.92 to 3.49 | 0.61 | 0.38 | 0.979 | Fe 54% |
| 29 | 2.95 to 3.53 | 0.63 | 0.39 | 0.978 | Fe 50% |
| 30 | 3.01 to 3.56 | 0.70 | 0.36 | 0.977 | Fe 50% |
| 31 | 3.09 to 3.60 | 0.88 | 0.33 | 0.976 | Fe 45% |
| 32 | 3.18 to 3.65 | 0.98 | 0.39 | 0.976 | Fe 46% |
| 33 | 3.20 to 3.66 | 0.97 | 0.32 | 0.975 | Fe 57% |
| 34 | 3.32 to 3.75 | 1.02 | 0.33 | 0.974 | Fe 57% |
| 35 | 3.33 to 3.81 | 1.11 | 0.31 | 0.973 | Fe 61% |
| 36 | 3.38 to 3.90 | 1.14 | 0.34 | 0.972 | Fe 61% |
| 37 | 3.50 to 3.93 | 1.09 | 0.29 | 0.971 | Fe 72% |
| 38 | 3.63 to 4.07 | 1.09 | 0.28 | 0.970 | Fe 73% |
| 39 | 3.67 to 4.08 | 1.11 | 0.29 | 0.969 | Fe 67% |
| 40 | 3.74 to 4.19 | 1.09 | 0.35 | 0.968 | Fe 70% |
| 41 | 3.78 to 4.22 | 0.98 | 0.39 | 0.967 | Fe 70% |
| 42 | 3.85 to 4.25 | 0.95 | 0.38 | 0.966 | Fe 69% |
| 43 | 3.88 to 4.29 | 0.87 | 0.42 | 0.965 | Fe 62% |
| 44 | 3.94 to 4.40 | 0.72 | 0.40 | 0.964 | Fe 59% |
| 45 | 3.99 to 4.46 | 0.67 | 0.36 | 0.963 | Fe 66% |
| 46 | 4.03 to 4.48 | 0.75 | 0.37 | 0.962 | Fe 65% |
| 47 | 4.22 to 4.57 | 0.16 | 0.28 | 0.959 | Fe 75% |
| 48 | 4.25 to 4.71 | 0.53 | 0.39 | 0.956 | Fe 77% |
| 49 | 4.59 to 4.87 | 0.19 | 0.34 | 0.953 | Fe 84% |
| 50 | 4.60 to 5.20 | 0.22 | 0.27 | 0.950 | Fe 75% |
| 51 | 4.66 to 5.38 | 0.23 | 0.44 | 0.947 | Fe 72% |
| 52 | 4.75 to 5.46 | 0.33 | 0.46 | 0.945 | Fe 65% |
| 53 | 5.20 to 5.53 | 0.18 | 0.32 | 0.941 | Te 69% |
| 54 | 5.22 to 5.67 | 0.18 | 0.72 | 0.939 | Te 67% |
| 55 | 5.62 to 5.84 | 1.94 | 0.36 | 0.932 | S 76% |
| 56 | 5.75 to 6.03 | 2.03 | 0.14 | 0.929 | S 83% |
| 57 | 5.95 to 6.43 | 1.87 | 0.22 | 0.923 | S 79% |
| 58 | 6.05 to 6.51 | 1.84 | 0.17 | 0.919 | S 85% |
| 59 | 6.36 to 6.70 | 1.73 | 0.05 | 0.913 | S 80% |
| 60 | 6.53 to 6.79 | 1.80 | 0.08 | 0.910 | S 86% |
| 61 | 6.77 to 6.99 | 1.52 | 0.07 | 0.905 | S 89% |
| 62 | 6.84 to 7.06 | 1.56 | 0.13 | 0.902 | S 87% |
| 63 | 6.95 to 7.24 | 1.44 | 0.12 | 0.899 | S 86% |
| 64 | 7.04 to 7.45 | 1.50 | 0.14 | 0.896 | S 86% |
| 65 | 7.17 to 7.51 | 1.40 | 0.12 | 0.893 | S 88% |
| 66 | 7.21 to 7.56 | 1.32 | 0.15 | 0.891 | S 88% |
| 67 | 7.25 to 7.68 | 1.31 | 0.09 | 0.888 | S 87% |
| 68 | 7.28 to 7.74 | 1.31 | 0.12 | 0.886 | S 86% |
| 69 | 7.34 to 7.93 | 1.30 | 0.09 | 0.883 | S 86% |
| 70 | 7.40 to 8.05 | 1.25 | 0.10 | 0.881 | S 86% |
| 71 | 7.43 to 8.14 | 1.17 | 0.11 | 0.878 | S 85% |
| 72 | 7.52 to 8.18 | 1.16 | 0.13 | 0.876 | S 84% |
| 73 | 7.53 to 8.22 | 1.10 | 0.21 | 0.874 | S 84% |
| 74 | 7.57 to 8.25 | 1.02 | 0.18 | 0.873 | S 84% |
| 75 | 7.58 to 8.34 | 0.98 | 0.19 | 0.871 | S 84% |
| 76 | 7.69 to 8.37 | 0.94 | 0.20 | 0.869 | S 84% |
| 77 | 7.81 to 8.43 | 0.89 | 0.17 | 0.867 | S 84% |
| 78 | 7.95 to 8.50 | 0.88 | 0.16 | 0.865 | S 84% |
| 79 | 8.09 to 8.62 | 0.79 | 0.14 | 0.863 | S 83% |
| 80 | 8.18 to 8.64 | 0.84 | 0.12 | 0.861 | S 84% |
| 81 | 8.24 to 8.81 | 0.82 | 0.14 | 0.859 | S 83% |
| 82 | 8.40 to 8.82 | 0.76 | 0.13 | 0.856 | S 82% |
| 83 | 8.43 to 8.94 | 0.72 | 0.11 | 0.854 | S 82% |
| 84 | 8.49 to 8.95 | 0.63 | 0.18 | 0.853 | S 83% |
| 85 | 8.54 to 9.08 | 0.66 | 0.24 | 0.852 | S 85% |
| 86 | 8.59 to 9.09 | 0.74 | 0.14 | 0.850 | S 87% |
| 87 | 8.63 to 9.13 | 0.70 | 0.15 | 0.849 | S 84% |
| 88 | 8.65 to 9.14 | 0.71 | 0.13 | 0.848 | S 85% |
| 89 | 8.71 to 9.24 | 0.73 | 0.12 | 0.845 | S 85% |
| 90 | 8.80 to 9.29 | 0.69 | 0.09 | 0.843 | S 83% |
| 91 | 8.86 to 9.53 | 0.79 | 0.12 | 0.841 | S 84% |
| 92 | 8.90 to 9.55 | 0.89 | 0.11 | 0.839 | S 88% |
| 93 | 8.93 to 9.59 | 0.89 | 0.09 | 0.838 | S 90% |
| 94 | 8.94 to 9.60 | 0.94 | 0.08 | 0.835 | S 90% |
| 95 | 8.97 to 9.65 | 1.00 | 0.07 | 0.833 | S 89% |
| 96 | 8.99 to 9.67 | 0.98 | 0.07 | 0.832 | S 89% |
| 97 | 9.05 to 9.71 | 1.01 | 0.06 | 0.830 | S 91% |
| 98 | 9.10 to 9.71 | 0.98 | 0.05 | 0.829 | S 91% |
| 99 | 9.47 to 9.77 | 0.78 | 0.20 | 0.824 | S 77% |
| 100 | 9.49 to 9.78 | 0.77 | 0.21 | 0.823 | S 78% |
| 101 | 9.62 to 10.04 | 0.87 | 0.13 | 0.817 | S 67% |
| 102 | 9.63 to 10.06 | 0.86 | 0.15 | 0.815 | S 66% |

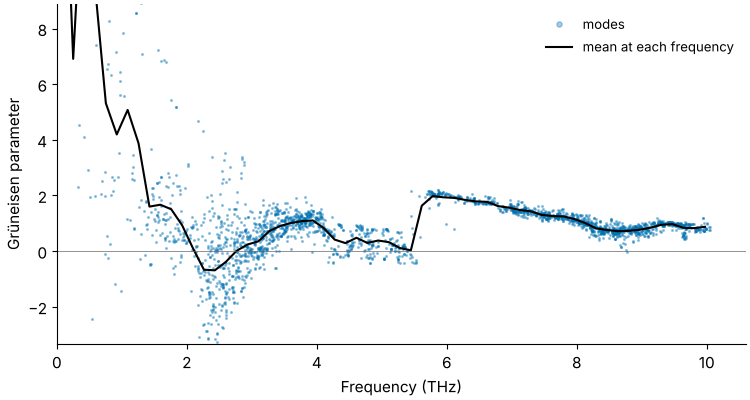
The volume Grüneisen parameters of 2,500 modes of S611 picked at random from the mesh, of which 26 lie outside the plot. A positive one softens as the crystal swells. Modes with a negative one hold 14.1% of the heat capacity at 300 K.

#### Expansion to first order

Warming at a fixed cell builds up a thermal pressure, positive in compression, whose slope with temperature is Σ c·γᵢ/V over the modes, where c is a mode's heat capacity. Letting the cell yield turns that into α = S·Σ c·γ/V. At 300 K, Cv = 2.7665 k per atom and V = 17.823 Å³ per atom, so Cv/V = 2.1430 MPa/K.

| Direction | γ, weighted by heat capacity | Thermal pressure's slope (MPa/K) | α (10⁻⁶/K) |
| --- | --- | --- | --- |
| xx | 1.166 | 2.499 | 24.00 |
| yy | 0.935 | 2.003 | 10.64 |
| zz | 0.709 | 1.520 | 5.48 |
| yz | 0.006 | 0.012 | 1.36 |
| xz | −0.020 | −0.043 | −14.99 |
| xy | 0.006 | 0.012 | 0.40 |

The first three add up to a volume coefficient of 40.1×10⁻⁶/K, and the shears are engineering strains. The tensor's principal values are 2.8, 10.7, 26.7×10⁻⁶/K. Zero-point motion alone swells the static cell by 0.54% in volume. The heat capacity at constant pressure adds T·V·α·C·α, which is 0.0350 k per atom at 300 K.

| T (K) | γ = αBV/Cv | α along a (10⁻⁶/K) | along b | along c | α volume | Volume over the static one (%) | Cp (J/(K mol of atoms)) |
| --- | --- | --- | --- | --- | --- | --- | --- |
| 30 | 1.907 | 11.67 | 0.58 | −0.94 | 10.61 | 0.558 | 3.081 |
| 40 | 1.395 | 13.15 | 1.27 | −0.92 | 12.75 | 0.570 | 5.060 |
| 50 | 1.188 | 14.19 | 2.13 | −0.60 | 14.94 | 0.584 | 6.966 |
| 75 | 1.027 | 16.44 | 4.30 | 0.81 | 20.73 | 0.628 | 11.183 |
| 100 | 0.990 | 18.46 | 6.10 | 2.25 | 25.97 | 0.687 | 14.549 |
| 125 | 0.978 | 20.06 | 7.44 | 3.39 | 30.04 | 0.757 | 17.064 |
| 150 | 0.972 | 21.26 | 8.40 | 4.22 | 33.02 | 0.836 | 18.889 |
| 200 | 0.967 | 22.79 | 9.60 | 5.26 | 36.78 | 1.012 | 21.191 |
| 250 | 0.966 | 23.65 | 10.25 | 5.83 | 38.87 | 1.201 | 22.493 |
| 300 | 0.964 | 24.17 | 10.64 | 6.17 | 40.11 | 1.399 | 23.292 |
| 350 | 0.964 | 24.50 | 10.89 | 6.39 | 40.91 | 1.602 | 23.822 |
| 400 | 0.964 | 24.72 | 11.06 | 6.54 | 41.44 | 1.808 | 24.198 |
| 450 | 0.963 | 24.88 | 11.17 | 6.64 | 41.81 | 2.016 | 24.478 |
| 500 | 0.963 | 24.99 | 11.26 | 6.71 | 42.09 | 2.226 | 24.697 |
| 600 | 0.963 | 25.14 | 11.37 | 6.81 | 42.45 | 2.648 | 25.026 |
| 700 | 0.963 | 25.23 | 11.44 | 6.87 | 42.67 | 3.074 | 25.271 |
| 800 | 0.963 | 25.29 | 11.48 | 6.91 | 42.81 | 3.501 | 25.470 |
| 900 | 0.963 | 25.34 | 11.51 | 6.94 | 42.91 | 3.930 | 25.642 |
| 1000 | 0.962 | 25.37 | 11.53 | 6.96 | 42.98 | 4.360 | 25.797 |

Under 30 K the mesh is too coarse for the few modes that count.

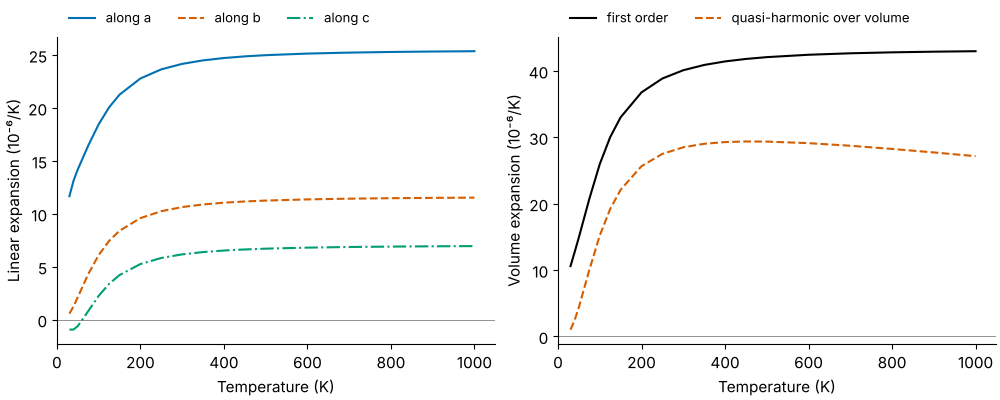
The coefficients of thermal expansion of S611, along the conventional cell's axes to first order (left) and of its volume (right). The quasi-harmonic curve ends where its least free energy leaves the volumes in the fit, or at 1,000 K.

#### The quasi-harmonic approximation over volume

At each of these volumes the cell's shape and the atoms were relaxed in the static potential, and the phonons were calculated again. Energies are in meV per atom, the static one being measured from the static minimum.

| Change (%) | Volume (Å³/atom) | Static energy | Static pressure (GPa) | Lowest mode (THz) | Mean (THz) | Phonons' free energy at 0 K | 300 K | 600 K | 900 K | In the fit |
| --- | --- | --- | --- | --- | --- | --- | --- | --- | --- | --- |
| −3.5 | 17.199 | 3.59 | 1.823 | 2.11i | 5.710 | 35.43 | −15.85 | −143.98 | −311.52 | no |
| −2.0 | 17.466 | 1.18 | 1.065 | 2.17i | 5.615 | 34.85 | −17.32 | −146.74 | −315.61 | no |
| −1.0 | 17.645 | 0.29 | 0.526 | 2.21i | 5.586 | 34.67 | −17.41 | −146.81 | −315.66 | no |
| 0.0 | 17.823 | 0.00 | 0.000 | 2.23i | 5.531 | 34.33 | −18.29 | −148.46 | −318.08 | yes |
| 1.0 | 18.001 | 0.28 | −0.503 | 2.23i | 5.480 | 34.01 | −19.00 | −149.78 | −320.03 | yes |
| 2.0 | 18.179 | 1.11 | −0.979 | 2.19i | 5.435 | 33.73 | −19.66 | −151.06 | −321.96 | yes |
| 3.5 | 18.447 | 3.30 | −1.635 | 2.12i | 5.376 | 33.36 | −20.22 | −152.08 | −323.48 | yes |
| 5.0 | 18.714 | 6.52 | −2.204 | 2.01i | 5.317 | 33.00 | −21.14 | −153.84 | −326.10 | yes |
| 7.0 | 19.071 | 12.07 | −2.742 | 1.72i | 5.257 | 32.62 | −22.16 | −155.80 | −329.03 | no |
| 9.5 | 19.516 | 20.22 | −3.106 | 1.34i | 5.208 | 32.31 | −23.09 | −157.56 | −331.62 | no |

Modes that are imaginary or under 0.1 THz are left out of the sums, and take their entropy with them. So the fit uses the longest run of volumes round the static one in which a real lowest mode keeps a third of its frequency, the share that is left out changes by under 0.05%, the cell relaxed, and the results lie on smooth curves.

The static energy is fitted by a third-order Birch–Murnaghan curve, which gives the calculated pressures within 0.01 GPa, and the phonons' free energy by a parabola, which misses it at 300 K by at most 0.149 meV per atom. Their sum F is least at the equilibrium volume. There B = V·∂²F/∂V², α = (∂s/∂V)/B with s the entropy, and Cp = Cv + T·V·B·α².

| T (K) | Volume (Å³/atom) | B (GPa) | α volume (10⁻⁶/K) | The same to first order | Cp (J/(K mol of atoms)) |
| --- | --- | --- | --- | --- | --- |
| 0 | 17.9179 | 53.2 | 0.0 | 0.0 | 0.000 |
| 50 | 17.9190 | 53.3 | 4.4 | 14.9 | 6.990 |
| 75 | 17.9221 | 53.3 | 10.0 | 20.7 | 11.217 |
| 100 | 17.9279 | 53.3 | 15.2 | 26.0 | 14.580 |
| 125 | 17.9357 | 53.3 | 19.2 | 30.0 | 17.080 |
| 150 | 17.9450 | 53.3 | 22.1 | 33.0 | 18.887 |
| 200 | 17.9667 | 53.3 | 25.7 | 36.8 | 21.151 |
| 250 | 17.9905 | 53.4 | 27.5 | 38.9 | 22.415 |
| 300 | 18.0159 | 53.4 | 28.5 | 40.1 | 23.178 |
| 350 | 18.0417 | 53.4 | 29.0 | 40.9 | 23.673 |
| 400 | 18.0680 | 53.4 | 29.3 | 41.4 | 24.013 |
| 450 | 18.0948 | 53.5 | 29.4 | 41.8 | 24.259 |
| 500 | 18.1213 | 53.5 | 29.4 | 42.1 | 24.443 |
| 600 | 18.1743 | 53.7 | 29.1 | 42.4 | 24.700 |
| 700 | 18.2271 | 53.8 | 28.7 | 42.7 | 24.870 |
| 800 | 18.2790 | 54.1 | 28.3 | 42.8 | 24.993 |
| 900 | 18.3302 | 54.3 | 27.7 | 42.9 | 25.085 |
| 1000 | 18.3806 | 54.6 | 27.2 | 43.0 | 25.158 |

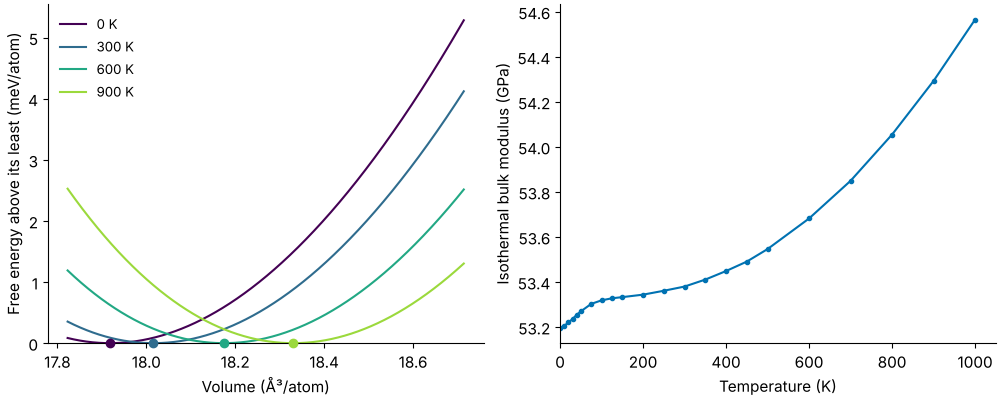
The fitted quasi-harmonic free energy of S611 against volume, each curve measured from its own lowest value, with a dot on each minimum that lies inside the range (left). The bulk modulus is the curvature at the minimum (right).

#### Error bars

The first-order calculation was repeated with a supercell of 1088 atoms, a mesh of 14×8×2 and strains of ±1.0%. Its lowest mode is 1.67i THz. At 300 K the two runs give the following.

| Run | α along a (10⁻⁶/K) | along b | along c | α volume | γ = αBV/Cv | Static B (GPa) | Cp (J/(K mol of atoms)) | Entropy (J/(K mol of atoms)) |
| --- | --- | --- | --- | --- | --- | --- | --- | --- |
| Main | 24.17 | 10.64 | 6.17 | 40.11 | 0.96 | 51.53 | 23.29 | 32.74 |
| Repeated | 12.35 | 10.12 | 5.04 | 29.61 | 0.71 | 51.46 | 23.14 | 32.67 |

The fit over volume was repeated without an outer volume.

| Fit | B (GPa) | α volume (10⁻⁶/K) |
| --- | --- | --- |
| All volumes | 53.38 | 28.50 |
| Without the largest | 63.90 | 25.80 |

| Value | Source | Arithmetic | Change |
| --- | --- | --- | --- |
| Volume expansion, first order (10⁻⁶/K) | supercell, mesh and strain | 29.61 − 40.11 | −10.50 |
| Volume expansion, first order (10⁻⁶/K) | the two theories | 28.50 − 40.11 | −11.61 |
| Volume expansion, quasi-harmonic over volume (10⁻⁶/K) | the two theories | 40.11 − 28.50 | 11.61 |
| Volume expansion, quasi-harmonic over volume (10⁻⁶/K) | the fit's range | 25.80 − 28.50 | −2.70 |
| Grüneisen parameter, αBV/Cv | supercell, mesh and strain | 0.71 − 0.96 | −0.25 |
| Grüneisen parameter, αBV/Cv | the two theories | −11.61 × 0.0240, which is BV/Cv in 10⁶ K | −0.28 |
| Cp (J/(K mol of atoms)) | supercell, mesh and strain | 23.14 − 23.29 | −0.15 |
| Cp (J/(K mol of atoms)) | the expansion's bar | 2 × 15.65/40.11 × 0.29, which is Cp − Cv | 0.23 |
| Vibrational entropy (J/(K mol of atoms)) | supercell, mesh and strain | 32.67 − 32.74 | −0.07 |
| Static bulk modulus (GPa) | supercell, mesh and strain | 51.46 − 51.53 | −0.07 |
| Bulk modulus, quasi-harmonic over volume (GPa) | the fit's range | 63.90 − 53.38 | 10.52 |

A value's bar is the root of the sum of the squares of its changes, and at least one in the last place that is printed.

### The polymorph's values

| At 300 K | Value | Error bar | The bar covers |
| --- | --- | --- | --- |
| Volume expansion, first order (10⁻⁶/K) | 40.1 | ±15.7 | supercell, mesh and strain; the two theories |
| Volume expansion, quasi-harmonic over volume (10⁻⁶/K) | 28.5 | ±11.9 | the two theories; the fit's range |
| Grüneisen parameter, αBV/Cv | 0.96 | ±0.38 | supercell, mesh and strain; the two theories |
| Cp (J/(K mol of atoms)) | 23.29 | ±0.27 | supercell, mesh and strain; the expansion's bar |
| Vibrational entropy (J/(K mol of atoms)) | 32.74 | ±0.07 | supercell, mesh and strain |
| Static bulk modulus (GPa) | 51.5 | ±0.1 | supercell, mesh and strain |
| Bulk modulus, quasi-harmonic over volume (GPa) | 53.4 | ±10.5 | the fit's range |
| Cp (J/(g K)) | 0.444 | ±0.005 | supercell, mesh and strain; the expansion's bar |
| Debye temperature of the hot limit, from the mean square frequency (K) | 383 | not calculated | nothing |

The linear expansion of S611 at 300 K, to first order and in 10⁻⁶/K, is:

| Run | Along a | Along b | Along c | Least principal value | Middle | Greatest |
| --- | --- | --- | --- | --- | --- | --- |
| Main | 24.2 | 10.6 | 6.2 | 2.8 | 10.7 | 26.7 |
| Repeated with other settings | 12.4 | 10.1 | 5.0 | −8.9 | 10.1 | 28.4 |

As a test, six supercells were drawn from the harmonic phonons' own distribution of displacements, with zero-point motion. This is the rms force that the harmonic constants miss in them, as a share of the whole, at the first of 100, 300 and 600 K where it passes 40%. The test's supercell is smaller than the phonons', and has harmonic constants of its own. A large share need not shift an element's mean frequency much.

| T (K) | All atoms of S611 | S | V | Fe | Te |
| --- | --- | --- | --- | --- | --- |
| 300 | 31% | 28% | 31% | 34% | 42% |
| 600 | 44% | 40% | 45% | 47% | 57% |

No bar covers anharmonicity beyond the quasi-harmonic level or the functional's error. Over all directions, the two runs' linear expansions of S611 differ by up to 31.6 × 10⁻⁶/K, or 132% of the range of the main run's principal values, so the anisotropy isn't resolved. Even at 100 K the two routes give 26.0 and 15.2 × 10⁻⁶/K for S611, so their difference may be partly numerical. For these phonons DFT's structure of S611 was relaxed afresh in the learned potential, which changed it by −0.8% in volume and up to 0.30 Å in an atom's place. The phonons are those of the result, which can differ from the search's structure too. With the force constants interpolated between the supercell's own wave vectors, S611 has imaginary modes down to 2.30i THz, which are left out of any sum that meets them. At q = (−1/5, −4/15, −4/15) in the conventional cell's reciprocal axes, interpolation gives 2.30i THz, and a supercell that holds that wave vector gives 2.27i THz. So the structure may distort when cold, and values that hang on the lowest modes are unsure. The potential has no spins, so magnetic order, its heat capacity and its coupling to the lattice are left out. In S611 44% of the rms force at 600 K isn't harmonic, so its values at that temperature and above are rough. For Te in S611 42% of the rms force isn't harmonic at 300 K, so that element's motion is rough from there. No separate long-range electric term is added to the phonons, so the splitting of longitudinal from transverse optical modes is missing at Γ and rough near it. Values above room temperature assume that the phase survives. The electrons' heat capacity is left out.

The route over volume fits a parabola to the phonons' free energy and entropy. On the same volumes, other polynomials give:

| T (K) | Fit | Volume expansion (10⁻⁶/K) | Bulk modulus (GPa) |
| --- | --- | --- | --- |
| 300 | Parabola, as above | 28.5 | 53.4 |
| 300 | Cubic | 21.7 | 71.3 |
| 300 | Quartic | 29.3 | 65.1 |



The quasi-harmonic bulk modulus rises on warming here, which is suspect. The scan over volume keeps the shape of least static energy at each volume, and not that of least free energy. In another structure, where that was tested by freeing all six strains, it had left the expansion above 300 K too low. So the quasi-harmonic values are rough, most of all when hot.

## Inelastic neutron scattering of polymorph S611

The phonons here are calculated in the learned interatomic potential that was used for the structure search.

A neutron that creates a phonon loses that phonon's energy, so the scattering at each momentum transfer Q maps the spectrum. For one mode of angular frequency ω and eigenvector e, the strength is |Σ b·exp(−Q·U·Q/2)·(Q·e)/√m|²·(n + 1)·ħ/(2ω). Σ runs over the primitive cell's N atoms, b is the natural element's coherent scattering length in pymatgen's table, U the atom's mean square displacement, m its mass and n the mode's occupation. The dynamical matrix is taken at Q with the atoms' positions in its phases, so e already holds the phase factor through which the atoms interfere. S(Q, E) is the sum of the strengths in an energy bin, averaged over the directions of Q, and divided by N and by the bin's width. Modes under 0.1 THz are left out.

### Polymorph S611

The phonons are the learned potential's, from a supercell of 2278 atoms. In each of 40 shells of Q, 0.25 1/Å thick, 100 vectors were drawn at random. The table gives S(Q, E) in thousandths of fm² per meV and atom, averaged over ranges of Q in 1/Å. Empty rows are skipped. Below the optical modes the scattering comes from few of the vectors, and is the least sure. Warming fills the low modes, but its thermal factor also weakens every one-phonon line, so the warm spectrum can lie under the cold one at high energies.

| Energy (meV) | 20 K, Q 0 to 2 | 20 K, Q 2 to 4 | 20 K, Q 4 to 6 | 20 K, Q 6 to 8 | 20 K, Q 8 to 10 | 300 K, Q 2 to 10 |
| --- | --- | --- | --- | --- | --- | --- |
| 0.0 to 1.1 | 1.8 | 24.7 | 39.7 | 57.3 | 152.0 | 247.3 |
| 1.1 to 2.2 | 0.8 | 13.0 | 47.9 | 89.6 | 86.7 | 203.4 |
| 2.2 to 3.2 | 1.8 | 15.5 | 49.2 | 79.3 | 111.2 | 191.7 |
| 3.2 to 4.3 | 1.6 | 19.2 | 51.2 | 99.8 | 126.9 | 176.1 |
| 4.3 to 5.4 | 1.9 | 16.3 | 40.5 | 61.0 | 78.6 | 115.1 |
| 5.4 to 6.5 | 1.8 | 20.6 | 60.0 | 99.3 | 131.5 | 167.7 |
| 6.5 to 7.6 | 1.5 | 20.0 | 52.5 | 87.3 | 120.1 | 140.1 |
| 7.6 to 8.7 | 2.5 | 20.5 | 59.8 | 95.9 | 137.9 | 153.9 |
| 8.7 to 9.7 | 5.6 | 52.6 | 136.3 | 232.7 | 388.0 | 393.4 |
| 9.7 to 10.8 | 7.7 | 72.7 | 181.7 | 280.6 | 465.2 | 458.8 |
| 10.8 to 11.9 | 6.7 | 60.9 | 153.0 | 272.5 | 395.0 | 370.6 |
| 11.9 to 13.0 | 6.7 | 60.9 | 155.2 | 291.0 | 399.2 | 359.1 |
| 13.0 to 14.1 | 5.1 | 53.0 | 131.9 | 247.1 | 372.7 | 298.5 |
| 14.1 to 15.1 | 4.5 | 52.6 | 136.5 | 262.8 | 355.2 | 286.9 |
| 15.1 to 16.2 | 5.9 | 60.6 | 170.4 | 306.5 | 459.5 | 334.3 |
| 16.2 to 17.3 | 5.0 | 44.4 | 104.0 | 183.1 | 280.3 | 198.6 |
| 17.3 to 18.4 | 3.7 | 25.3 | 60.8 | 111.5 | 189.3 | 118.1 |
| 18.4 to 19.5 | 3.8 | 26.2 | 61.9 | 113.6 | 160.4 | 107.6 |
| 19.5 to 20.5 | 4.0 | 24.2 | 55.4 | 110.2 | 163.9 | 100.9 |
| 20.5 to 21.6 | 1.8 | 11.1 | 24.5 | 46.0 | 77.4 | 42.5 |
| 21.6 to 22.7 | 1.8 | 11.4 | 24.0 | 45.9 | 75.3 | 36.1 |
| 22.7 to 23.8 | 0.8 | 5.3 | 11.6 | 19.8 | 41.2 | 19.9 |
| 23.8 to 24.9 | 0.9 | 6.2 | 15.3 | 33.8 | 50.7 | 28.2 |
| 24.9 to 26.0 | 0.6 | 3.1 | 8.9 | 15.0 | 24.9 | 13.6 |
| 26.0 to 27.0 | 0.7 | 3.4 | 10.0 | 20.8 | 25.8 | 15.6 |
| 27.0 to 28.1 | 1.1 | 3.7 | 12.0 | 22.4 | 33.4 | 18.2 |
| 28.1 to 29.2 | 0.7 | 4.0 | 11.8 | 20.6 | 33.6 | 17.8 |
| 29.2 to 30.3 | 1.1 | 5.3 | 15.8 | 30.2 | 46.6 | 24.1 |
| 30.3 to 31.4 | 1.3 | 5.4 | 17.8 | 31.3 | 51.7 | 25.7 |
| 31.4 to 32.4 | 1.6 | 5.2 | 18.6 | 32.9 | 49.3 | 25.3 |
| 32.4 to 33.5 | 1.8 | 5.4 | 17.0 | 30.7 | 45.6 | 23.1 |
| 33.5 to 34.6 | 1.7 | 5.5 | 17.4 | 34.6 | 52.3 | 25.1 |
| 34.6 to 35.7 | 1.5 | 5.1 | 14.3 | 29.3 | 46.5 | 21.6 |
| 35.7 to 36.8 | 1.6 | 6.3 | 15.6 | 32.4 | 50.9 | 23.7 |
| 36.8 to 37.8 | 1.3 | 5.3 | 12.8 | 23.9 | 40.8 | 18.7 |
| 37.8 to 38.9 | 1.0 | 3.7 | 10.1 | 20.0 | 29.7 | 14.6 |
| 38.9 to 40.0 | 1.3 | 4.1 | 12.9 | 24.3 | 34.9 | 17.1 |
| 40.0 to 41.1 | 0.4 | 1.4 | 4.1 | 7.4 | 11.9 | 5.4 |
| 41.1 to 42.2 | 0.1 | 0.4 | 1.0 | 1.9 | 3.0 | 1.3 |

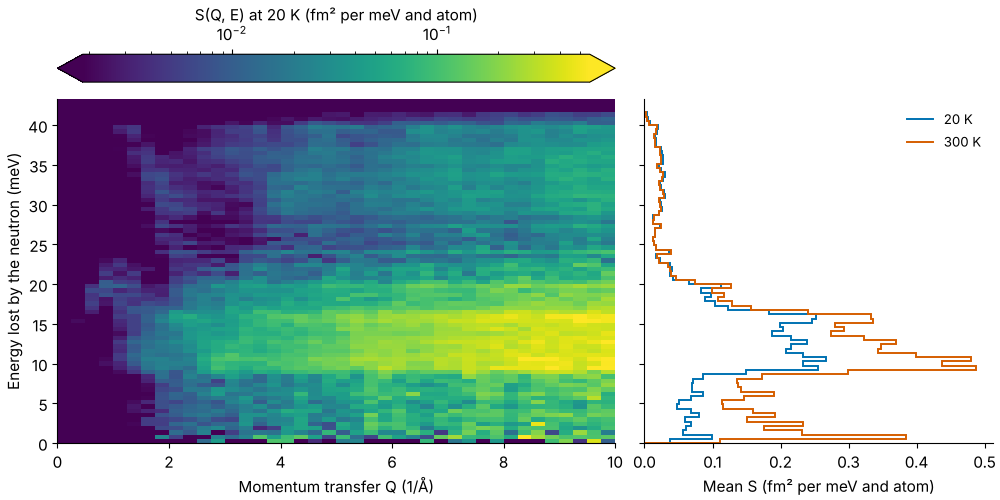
The coherent one-phonon scattering by a powder of S611 at 20 K (left, on a logarithmic scale), and its mean over Q from 2 to 10 1/Å at two temperatures (right). The speckle comes from sampling 100 vectors in each shell of Q.

These are the peaks of the mean spectrum at 20 K. A peak is a bin, 0.54 meV wide, that stands over three combined standard errors above the dip between it and any higher one. The search starts after the first bin that lies wholly above 0.1 THz, and at most the ten highest are listed.

| Energy (meV) | THz | S (fm² per meV and atom) | Standard error of S over ten batches of directions |
| --- | --- | --- | --- |
| 10.5 | 2.55 | 0.2672 | ±0.0081 |
| 12.7 | 3.07 | 0.2382 | ±0.0061 |
| 16.0 | 3.86 | 0.2517 | ±0.0070 |
| 19.7 | 4.77 | 0.1118 | ±0.0042 |
| 24.1 | 5.82 | 0.0363 | ±0.0017 |
| 27.3 | 6.60 | 0.0233 | ±0.0011 |
| 31.1 | 7.52 | 0.0303 | ±0.0008 |
| 33.8 | 8.17 | 0.0300 | ±0.0010 |
| 36.0 | 8.69 | 0.0271 | ±0.0007 |
| 39.7 | 9.61 | 0.0198 | ±0.0005 |

### Limits

As a test, six supercells were drawn from the harmonic phonons' own distribution of displacements, with zero-point motion. This is the rms force that the harmonic constants miss in them, as a share of the whole, at the first of 100, 300 and 600 K where it passes 40%. The test's supercell is smaller than the phonons', and has harmonic constants of its own. A large share need not shift an element's mean frequency much.

| T (K) | All atoms of S611 | S | V | Fe | Te |
| --- | --- | --- | --- | --- | --- |
| 300 | 31% | 28% | 31% | 34% | 42% |
| 600 | 44% | 40% | 45% | 47% | 57% |

The bars cover the sampling alone. Incoherent scattering, absorption, scattering by several phonons and the modes' widths are left out, as is which Q and E an instrument can reach. For these phonons DFT's structure of S611 was relaxed afresh in the learned potential, which changed it by −0.8% in volume and up to 0.30 Å in an atom's place. The phonons are those of the result, which can differ from the search's structure too. With the force constants interpolated between the supercell's own wave vectors, S611 has imaginary modes down to 2.30i THz, which are left out of any sum that meets them. At q = (−1/5, −4/15, −4/15) in the conventional cell's reciprocal axes, interpolation gives 2.30i THz, and a supercell that holds that wave vector gives 2.27i THz. So the structure may distort when cold, and values that hang on the lowest modes are unsure. In S611 44% of the rms force at 600 K isn't harmonic, so its values at that temperature and above are rough. For Te in S611 42% of the rms force isn't harmonic at 300 K, so that element's motion is rough from there. No separate long-range electric term is added to the phonons, so the splitting of longitudinal from transverse optical modes is missing at Γ and rough near it. The potential has no spins, and magnetic scattering is left out.

## Powder patterns and thermal motion of polymorph S611

DFT here is VASP in r²SCAN+rVV10.

The phonons here are calculated in the learned interatomic potential that was used for the structure search.

A powder pattern is how a laboratory would recognise the phase. The lines' places follow from the cell by Bragg's law, λ = 2d sin θ, and their strengths from the structure factor F = Σ f·exp(−2π² g·U·g)·exp(2πi g·r), summed over the atoms. Here g is the reciprocal vector of length 1/d, r an atom's place, U its tensor of mean square displacements, and f its scattering strength. For X-rays f starts at the atomic number and falls with sin θ/λ, and for neutrons it's a fixed length, which doesn't grow with the atomic number. Both come from standard tables for neutral, natural atoms. The wavelength is set to λ = 1.5406 Å (copper Kα₁) throughout.

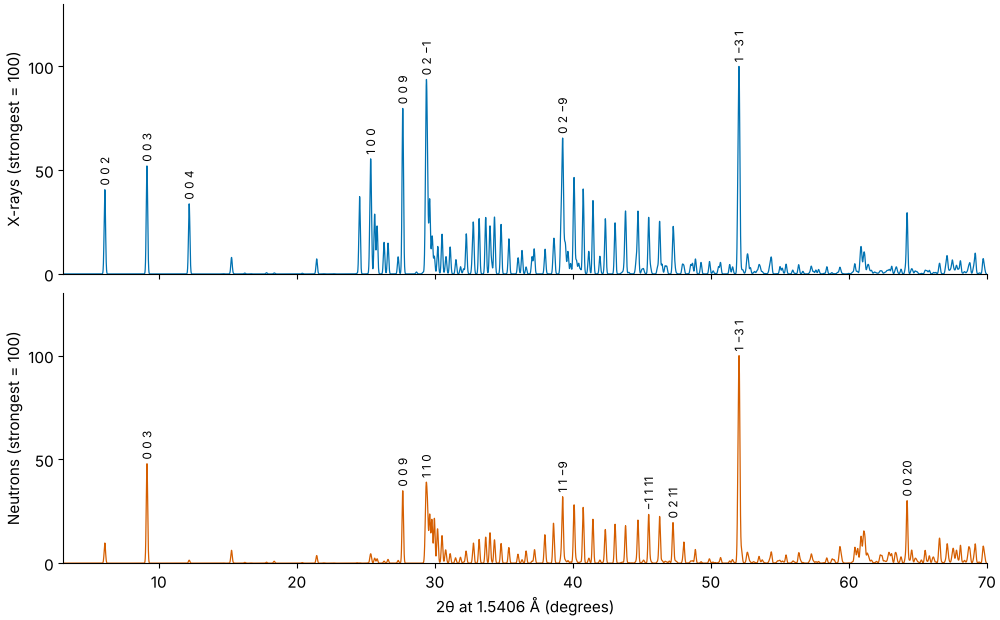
The calculated powder pattern of S611, for X-rays (top) and neutrons (bottom). Lines are given a full width of 0.12°, and some strong peaks are labelled, in the conventional cell of S611, by the reflection that adds the most at their top.

### Polymorph S611

DFT's static cell, in P1, has a = 3.489, b = 6.057 and c = 29.015 Å, with α = 94.2°, β = 92.1° and γ = 90.0°. The thermal strain comes from the learned potential's phonons in twelve strained cells. To first order it is the elastic compliance times Σ E·γ/V, where E is a mode's energy with its zero-point part, γ its Grüneisen tensor and V the volume. At 300 K that gives 0.81%, 0.38% and 0.24% along a, b and c. The cell then has a = 3.517, b = 6.080 and c = 29.082 Å, with α = 94.1°, β = 92.4° and γ = 90.0°, which is 1.4% larger in volume. The fractional coordinates are left as DFT's.

#### Thermal motion

An atom of mass m has U = Σ E·e·e*/(m·ω²), averaged over the mesh's wave vectors and summed over the branches, where E is a mode's energy with its zero-point part and e the atom's part of its eigenvector. These come from the learned potential's harmonic phonons, on a mesh of 20×10×2. A finite mesh misses a little of the longest waves' motion. At 300 K the distinct sites have the following, in Å², with B = 8π²U for the mean.

| Element and Wyckoff letter | x | y | z | Least U | Middle | Greatest | Mean U | B |
| --- | --- | --- | --- | --- | --- | --- | --- | --- |
| S a | 0.0087 | 0.0387 | 0.8462 | 0.0101 | 0.0102 | 0.0104 | 0.0102 | 0.81 |
| S a | 0.3213 | 0.6367 | 0.1528 | 0.0101 | 0.0102 | 0.0105 | 0.0103 | 0.81 |
| S a | 0.4987 | 0.8357 | 0.7504 | 0.0073 | 0.0074 | 0.0080 | 0.0076 | 0.60 |
| S a | 0.8364 | 0.5064 | 0.2500 | 0.0074 | 0.0074 | 0.0080 | 0.0076 | 0.60 |
| S a | 0.9605 | 0.9830 | 0.6498 | 0.0071 | 0.0072 | 0.0089 | 0.0077 | 0.61 |
| S a | 0.3772 | 0.7052 | 0.3473 | 0.0071 | 0.0072 | 0.0090 | 0.0078 | 0.61 |
| S a | 0.9375 | 0.2739 | 0.5487 | 0.0081 | 0.0083 | 0.0092 | 0.0086 | 0.68 |
| S a | 0.4009 | 0.0737 | 0.4491 | 0.0071 | 0.0072 | 0.0088 | 0.0077 | 0.61 |
| S a | 0.5320 | 0.5360 | 0.8472 | 0.0098 | 0.0099 | 0.0108 | 0.0101 | 0.80 |
| S a | 0.8024 | 0.1425 | 0.1519 | 0.0098 | 0.0099 | 0.0108 | 0.0102 | 0.80 |
| S a | 0.9873 | 0.3399 | 0.7486 | 0.0074 | 0.0074 | 0.0078 | 0.0075 | 0.59 |
| S a | 0.3462 | 0.0047 | 0.2492 | 0.0074 | 0.0074 | 0.0078 | 0.0076 | 0.60 |
| S a | 0.4689 | 0.4771 | 0.6512 | 0.0071 | 0.0072 | 0.0089 | 0.0077 | 0.61 |
| S a | 0.8694 | 0.2085 | 0.3495 | 0.0071 | 0.0072 | 0.0090 | 0.0078 | 0.61 |
| S a | 0.4295 | 0.7805 | 0.5513 | 0.0081 | 0.0084 | 0.0092 | 0.0086 | 0.68 |
| S a | 0.9100 | 0.5736 | 0.4504 | 0.0071 | 0.0072 | 0.0088 | 0.0077 | 0.61 |
| V a | 0.0235 | 0.6890 | 0.8049 | 0.0098 | 0.0127 | 0.0142 | 0.0122 | 0.96 |
| V a | 0.3121 | 0.3184 | 0.1965 | 0.0098 | 0.0127 | 0.0142 | 0.0122 | 0.97 |
| V a | 0.4905 | 0.1894 | 0.8030 | 0.0097 | 0.0135 | 0.0139 | 0.0124 | 0.98 |
| V a | 0.8375 | 0.8245 | 0.1935 | 0.0097 | 0.0135 | 0.0139 | 0.0124 | 0.98 |
| Fe a | 0.9871 | 0.6778 | 0.7002 | 0.0100 | 0.0121 | 0.0122 | 0.0115 | 0.91 |
| Fe a | 0.3487 | 0.3404 | 0.2944 | 0.0100 | 0.0122 | 0.0123 | 0.0115 | 0.91 |
| Fe a | 0.4418 | 0.1462 | 0.6009 | 0.0108 | 0.0121 | 0.0125 | 0.0118 | 0.93 |
| Fe a | 0.3884 | 0.4005 | 0.3994 | 0.0099 | 0.0119 | 0.0121 | 0.0113 | 0.89 |
| Fe a | 0.4358 | 0.4322 | 0.5005 | 0.0108 | 0.0120 | 0.0124 | 0.0117 | 0.92 |
| Fe a | 0.4733 | 0.1399 | 0.7050 | 0.0100 | 0.0122 | 0.0127 | 0.0116 | 0.92 |
| Fe a | 0.8641 | 0.8672 | 0.2982 | 0.0099 | 0.0123 | 0.0128 | 0.0117 | 0.92 |
| Fe a | 0.9557 | 0.6142 | 0.6002 | 0.0108 | 0.0121 | 0.0124 | 0.0118 | 0.93 |
| Fe a | 0.8914 | 0.8787 | 0.3992 | 0.0099 | 0.0118 | 0.0122 | 0.0113 | 0.89 |
| Fe a | 0.9039 | 0.9188 | 0.4974 | 0.0108 | 0.0120 | 0.0124 | 0.0117 | 0.93 |
| Te a | 0.0933 | 0.8443 | 0.9508 | 0.0134 | 0.0190 | 0.0721 | 0.0348 | 2.75 |
| Te a | 0.1263 | 0.8753 | 0.0483 | 0.0131 | 0.0189 | 0.0795 | 0.0372 | 2.93 |
| Te a | 0.1279 | 0.3781 | 0.0482 | 0.0134 | 0.0190 | 0.0732 | 0.0352 | 2.78 |
| Te a | 0.0928 | 0.3397 | 0.9506 | 0.0131 | 0.0189 | 0.0799 | 0.0373 | 2.94 |

| T (K) | Mean U of S | Mean U of V | Mean U of Fe | Mean U of Te |
| --- | --- | --- | --- | --- |
| 0 | 0.0026 | 0.0027 | 0.0026 | 0.0024 |
| 100 | 0.0037 | 0.0047 | 0.0045 | 0.0123 |
| 200 | 0.0059 | 0.0084 | 0.0079 | 0.0242 |
| 300 | 0.0084 | 0.0123 | 0.0116 | 0.0361 |
| 400 | 0.0110 | 0.0162 | 0.0153 | 0.0481 |
| 600 | 0.0162 | 0.0242 | 0.0228 | 0.0721 |
| 900 | 0.0242 | 0.0362 | 0.0341 | 0.1081 |

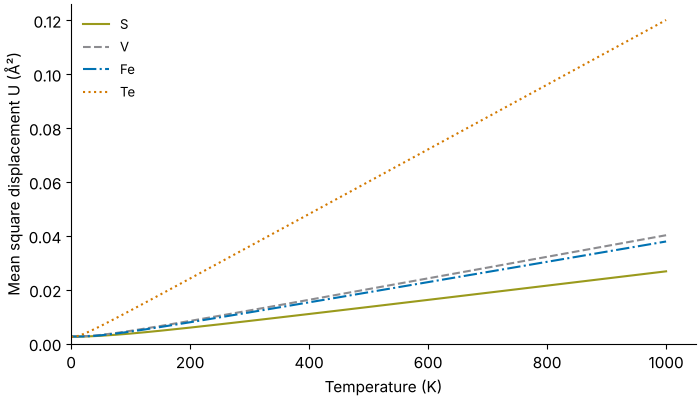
The harmonic mean square displacement along one direction in S611, averaged over directions and over each element's atoms. What remains at 0 K is zero-point motion.

#### The strongest X-ray line, worked through

For 0 0 9, d = 3.2201 Å, so 2θ = 27.68° and sin θ/λ = 0.1553 per Å. Each element's sum is over its atoms in the calculated cell of 34, and holds their phases and thermal factors.

| Element | f (electrons) | Sum, real part | Imaginary part |
| --- | --- | --- | --- |
| S | 12.42 | 3.446 | −0.031 |
| V | 18.48 | 0.238 | −0.003 |
| Fe | 21.63 | −7.039 | 0.177 |
| Te | 44.50 | −3.613 | 0.107 |

Adding f times each sum gives |F| = 265.9 electrons. The line's strength is |F|² times the number of equivalent reflections, 2, times the Lorentz and polarisation factor (1 + cos²2θ)/(sin²θ·cos θ) = 32.1. Neutrons have the same form without the factor 1 + cos²2θ.

#### Lines

From 2θ = 3.1° to 70°, 326 distinct reflections reach 1% of the strongest for X-rays or for neutrons. These are the 150 strongest. Reflections that overlap are listed apart.

| h k l | d (Å) | 2θ (°) | Equivalents | X-ray F (electrons) | X-ray strength (strongest = 100) | Neutron F (fm) | Neutron strength (strongest = 100) |
| --- | --- | --- | --- | --- | --- | --- | --- |
| 0 0 2 | 14.4906 | 6.09 | 2 | 41.3 | 53.0 | 9.3 | 20.2 |
| 0 0 3 | 9.6604 | 9.15 | 2 | 70.4 | 68.1 | 30.9 | 100.0 |
| 0 0 4 | 7.2453 | 12.21 | 2 | 75.9 | 44.2 | 7.1 | 3.0 |
| 0 0 5 | 5.7963 | 15.27 | 2 | 46.3 | 10.4 | 18.5 | 12.9 |
| 0 0 7 | 4.1402 | 21.45 | 2 | 62.6 | 9.5 | 19.8 | 7.6 |
| 0 0 8 | 3.6227 | 24.55 | 2 | 163.5 | 48.7 | 4.2 | 0.3 |
| 1 0 0 | 3.5135 | 25.33 | 2 | 162.7 | 45.1 | 20.1 | 5.7 |
| 1 0 −1 | 3.5054 | 25.39 | 2 | 155.0 | 40.8 | 19.7 | 5.5 |
| 1 0 1 | 3.4708 | 25.65 | 2 | 150.4 | 37.6 | 19.0 | 5.0 |
| 1 0 −2 | 3.4476 | 25.82 | 2 | 135.6 | 30.1 | 18.0 | 4.4 |
| 1 0 2 | 3.3826 | 26.33 | 2 | 112.5 | 19.9 | 12.4 | 2.0 |
| 1 0 −3 | 3.3469 | 26.61 | 2 | 112.3 | 19.4 | 17.1 | 3.7 |
| 1 0 3 | 3.2588 | 27.35 | 2 | 86.2 | 10.8 | 15.0 | 2.7 |
| 0 0 9 | 3.2201 | 27.68 | 2 | 265.9 | 100.0 | 77.8 | 72.1 |
| 1 0 −4 | 3.2143 | 27.73 | 2 | 69.1 | 6.7 | 6.9 | 0.6 |
| 1 −1 0 | 3.0439 | 29.32 | 2 | 104.6 | 13.7 | 39.5 | 16.7 |
| 1 1 −1 | 3.0426 | 29.33 | 2 | 36.7 | 1.7 | 24.5 | 6.4 |
| 0 2 −1 | 3.0384 | 29.37 | 2 | 212.1 | 56.0 | 49.4 | 26.0 |
| 1 1 0 | 3.0363 | 29.39 | 2 | 158.1 | 31.1 | 56.0 | 33.3 |
| 0 2 0 | 3.0320 | 29.44 | 2 | 176.5 | 38.7 | 29.9 | 9.5 |
| −1 1 1 | 3.0272 | 29.48 | 2 | 149.9 | 27.8 | 62.6 | 41.4 |
| 1 1 −2 | 3.0157 | 29.60 | 2 | 92.1 | 10.4 | 25.9 | 7.1 |
| 0 2 −2 | 3.0117 | 29.64 | 2 | 177.7 | 38.6 | 64.0 | 42.9 |
| 1 1 1 | 2.9974 | 29.78 | 2 | 85.3 | 8.8 | 59.2 | 36.3 |
| 0 2 1 | 2.9932 | 29.83 | 2 | 118.4 | 16.9 | 30.5 | 9.6 |
| 1 −1 2 | 2.9791 | 29.97 | 2 | 88.9 | 9.4 | 46.1 | 21.8 |
| −1 1 2 | 2.9787 | 29.97 | 2 | 35.2 | 1.5 | 47.5 | 23.1 |
| 1 1 −3 | 2.9582 | 30.19 | 2 | 57.4 | 3.9 | 46.7 | 22.1 |
| 0 2 −3 | 2.9545 | 30.23 | 2 | 110.1 | 14.2 | 38.4 | 14.9 |
| 0 2 2 | 2.9256 | 30.53 | 2 | 142.2 | 23.2 | 49.0 | 23.8 |
| 1 −1 3 | 2.9035 | 30.77 | 2 | 13.4 | 0.2 | 24.5 | 5.9 |
| 0 0 10 | 2.8981 | 30.83 | 2 | 83.4 | 7.8 | 22.9 | 5.1 |
| 0 2 −4 | 2.8719 | 31.12 | 2 | 120.6 | 16.0 | 31.3 | 9.4 |
| 0 2 3 | 2.8349 | 31.53 | 2 | 91.0 | 8.9 | 14.1 | 1.9 |
| 1 1 −5 | 2.7730 | 32.26 | 2 | 74.3 | 5.6 | 30.7 | 8.4 |
| 0 2 −5 | 2.7702 | 32.29 | 2 | 142.3 | 20.6 | 22.0 | 4.3 |
| 1 1 4 | 2.7310 | 32.77 | 2 | 115.5 | 13.1 | 21.8 | 4.1 |
| 0 2 4 | 2.7276 | 32.81 | 2 | 145.8 | 20.9 | 44.3 | 17.0 |
| 1 −1 5 | 2.6953 | 33.21 | 2 | 162.6 | 25.3 | 48.3 | 19.7 |
| −1 1 5 | 2.6946 | 33.22 | 2 | 100.1 | 9.6 | 21.8 | 4.0 |
| 1 1 −6 | 2.6584 | 33.69 | 2 | 184.0 | 31.4 | 53.7 | 23.8 |
| 0 0 11 | 2.6347 | 34.00 | 2 | 181.3 | 29.9 | 61.3 | 30.5 |
| 1 0 7 | 2.6256 | 34.12 | 2 | 86.0 | 6.7 | 9.8 | 0.8 |
| 0 2 5 | 2.6102 | 34.33 | 2 | 196.9 | 34.5 | 53.0 | 22.3 |
| 1 0 −8 | 2.5762 | 34.80 | 2 | 113.5 | 11.1 | 17.1 | 2.3 |
| 1 −1 6 | 2.5756 | 34.80 | 2 | 137.9 | 16.4 | 42.2 | 13.8 |
| 0 2 −7 | 2.5351 | 35.38 | 2 | 143.9 | 17.3 | 37.4 | 10.5 |
| 1 1 6 | 2.4909 | 36.03 | 2 | 93.7 | 7.0 | 34.9 | 8.9 |
| 1 0 8 | 2.4714 | 36.32 | 2 | 137.2 | 14.8 | 22.0 | 3.5 |
| −1 1 7 | 2.4521 | 36.62 | 2 | 74.0 | 4.2 | 39.9 | 11.2 |
| 1 0 −9 | 2.4246 | 37.05 | 2 | 119.5 | 10.8 | 16.9 | 2.0 |
| 0 0 12 | 2.4151 | 37.20 | 2 | 138.2 | 14.3 | 11.9 | 1.0 |
| 0 2 −8 | 2.4125 | 37.24 | 2 | 45.1 | 1.5 | 35.9 | 8.8 |
| 1 1 7 | 2.3684 | 37.96 | 2 | 71.1 | 3.6 | 50.7 | 17.1 |
| 0 2 7 | 2.3660 | 38.00 | 2 | 133.9 | 12.8 | 45.5 | 13.7 |
| 1 −1 8 | 2.3308 | 38.60 | 2 | 78.5 | 4.2 | 57.6 | 21.3 |
| −1 1 8 | 2.3301 | 38.61 | 2 | 129.3 | 11.5 | 53.5 | 18.4 |
| 1 0 9 | 2.3263 | 38.67 | 2 | 134.9 | 12.5 | 16.8 | 1.8 |
| 1 2 −1 | 2.2999 | 39.14 | 2 | 147.5 | 14.5 | 23.2 | 3.4 |
| 1 −2 0 | 2.2988 | 39.16 | 2 | 133.2 | 11.8 | 19.0 | 2.3 |
| 1 −2 1 | 2.2966 | 39.20 | 2 | 140.5 | 13.1 | 21.6 | 2.9 |
| 1 1 −9 | 2.2932 | 39.26 | 2 | 161.4 | 17.3 | 77.5 | 37.5 |
| 1 2 −2 | 2.2931 | 39.26 | 2 | 122.8 | 10.0 | 16.1 | 1.6 |
| 1 2 0 | 2.2922 | 39.27 | 2 | 140.7 | 13.1 | 21.8 | 3.0 |
| 0 2 −9 | 2.2917 | 39.28 | 2 | 245.4 | 39.9 | 63.3 | 24.9 |
| −1 2 1 | 2.2866 | 39.37 | 2 | 125.6 | 10.4 | 18.7 | 2.2 |
| 1 0 −10 | 2.2827 | 39.44 | 2 | 122.6 | 9.9 | 16.5 | 1.7 |
| 1 −2 2 | 2.2802 | 39.49 | 2 | 117.8 | 9.1 | 15.1 | 1.4 |
| 1 2 −3 | 2.2724 | 39.63 | 2 | 103.8 | 7.0 | 13.4 | 1.1 |
| 1 2 1 | 2.2705 | 39.66 | 2 | 111.1 | 8.0 | 16.1 | 1.6 |
| −1 2 2 | 2.2607 | 39.84 | 2 | 101.0 | 6.5 | 13.8 | 1.2 |
| 1 −2 3 | 2.2504 | 40.03 | 2 | 103.8 | 6.8 | 18.1 | 2.0 |
| 1 1 8 | 2.2486 | 40.07 | 2 | 170.3 | 18.4 | 44.6 | 12.0 |
| 0 2 8 | 2.2465 | 40.11 | 2 | 258.8 | 42.3 | 89.8 | 48.3 |
| 1 2 −4 | 2.2387 | 40.25 | 2 | 103.2 | 6.7 | 22.6 | 3.0 |
| 0 0 13 | 2.2293 | 40.43 | 2 | 102.1 | 6.5 | 10.9 | 0.7 |
| 1 −1 9 | 2.2124 | 40.75 | 2 | 266.9 | 43.5 | 93.6 | 51.0 |
| −1 1 9 | 2.2117 | 40.76 | 2 | 123.2 | 9.2 | 28.6 | 4.8 |
| 1 0 10 | 2.1915 | 41.16 | 2 | 133.6 | 10.7 | 20.0 | 2.3 |
| 1 1 −10 | 2.1763 | 41.46 | 2 | 268.2 | 42.2 | 87.4 | 43.2 |
| 1 0 −11 | 2.1512 | 41.96 | 2 | 139.5 | 11.1 | 23.6 | 3.1 |
| 1 1 9 | 2.1337 | 42.33 | 2 | 84.9 | 4.0 | 37.2 | 7.6 |
| 0 2 9 | 2.1319 | 42.36 | 2 | 237.7 | 31.6 | 71.4 | 27.7 |
| 1 −1 10 | 2.0993 | 43.05 | 2 | 143.1 | 11.0 | 53.5 | 15.1 |
| −1 1 10 | 2.0986 | 43.07 | 2 | 195.8 | 20.7 | 66.7 | 23.5 |
| 1 0 11 | 2.0671 | 43.76 | 2 | 112.4 | 6.6 | 16.1 | 1.3 |
| 0 2 −11 | 2.0640 | 43.83 | 2 | 262.7 | 35.8 | 81.4 | 34.0 |
| 1 0 −12 | 2.0300 | 44.60 | 2 | 128.2 | 8.2 | 18.5 | 1.7 |
| 1 1 10 | 2.0248 | 44.72 | 2 | 266.7 | 35.2 | 93.0 | 42.8 |
| 1 −1 11 | 1.9924 | 45.49 | 2 | 152.4 | 11.1 | 40.3 | 7.8 |
| −1 1 11 | 1.9918 | 45.50 | 2 | 228.0 | 24.7 | 92.8 | 41.3 |
| 1 1 −12 | 1.9602 | 46.28 | 2 | 168.9 | 13.1 | 55.7 | 14.5 |
| 0 2 −12 | 1.9594 | 46.30 | 2 | 212.4 | 20.6 | 84.5 | 33.3 |
| 1 0 12 | 1.9528 | 46.47 | 2 | 113.6 | 5.9 | 21.1 | 2.1 |
| 1 1 11 | 1.9225 | 47.24 | 2 | 104.1 | 4.7 | 66.8 | 20.1 |
| 0 2 11 | 1.9211 | 47.28 | 2 | 233.8 | 23.9 | 71.5 | 23.0 |
| 1 −1 12 | 1.8922 | 48.04 | 2 | 89.1 | 3.3 | 53.5 | 12.5 |
| −1 1 12 | 1.8917 | 48.06 | 2 | 58.5 | 1.4 | 44.8 | 8.8 |
| 1 2 8 | 1.8692 | 48.67 | 2 | 124.2 | 6.3 | 21.3 | 1.9 |
| 1 1 −13 | 1.8622 | 48.87 | 2 | 32.3 | 0.4 | 42.3 | 7.6 |
| 0 2 −13 | 1.8615 | 48.89 | 2 | 149.5 | 9.0 | 38.7 | 6.3 |
| 1 2 9 | 1.7992 | 50.70 | 2 | 125.4 | 5.9 | 21.5 | 1.8 |
| −1 2 10 | 1.7772 | 51.37 | 2 | 128.0 | 5.9 | 23.7 | 2.2 |
| 2 0 −1 | 1.7580 | 51.98 | 2 | 377.1 | 50.1 | 127.9 | 62.8 |
| 2 0 0 | 1.7568 | 52.01 | 2 | 194.8 | 13.3 | 92.9 | 33.1 |
| 1 −3 1 | 1.7555 | 52.05 | 2 | 321.0 | 36.1 | 120.2 | 55.4 |
| 1 3 −1 | 1.7555 | 52.05 | 2 | 317.3 | 35.3 | 117.8 | 53.1 |
| 1 3 −2 | 1.7547 | 52.08 | 2 | 219.1 | 16.8 | 94.5 | 34.2 |
| 1 −3 0 | 1.7543 | 52.09 | 2 | 214.3 | 16.1 | 91.1 | 31.7 |
| 1 −3 2 | 1.7504 | 52.22 | 2 | 29.9 | 0.3 | 40.3 | 6.2 |
| 0 2 13 | 1.7371 | 52.65 | 2 | 137.8 | 6.5 | 39.2 | 5.8 |
| 0 2 −15 | 1.6856 | 54.39 | 2 | 167.7 | 8.9 | 53.0 | 10.0 |
| 1 1 14 | 1.6557 | 55.45 | 2 | 129.2 | 5.1 | 47.6 | 7.8 |
| −1 1 15 | 1.6310 | 56.37 | 2 | 121.9 | 4.3 | 47.1 | 7.5 |
| 1 3 −10 | 1.5565 | 59.33 | 2 | 47.4 | 0.6 | 44.0 | 6.0 |
| 2 0 8 | 1.5556 | 59.37 | 2 | 110.0 | 3.1 | 53.3 | 8.8 |
| −1 3 8 | 1.5535 | 59.45 | 2 | 49.4 | 0.6 | 47.3 | 7.0 |
| 2 0 −10 | 1.5308 | 60.43 | 2 | 148.4 | 5.5 | 60.4 | 11.0 |
| 1 −3 10 | 1.5295 | 60.48 | 2 | 75.4 | 1.4 | 47.7 | 6.9 |
| 1 3 8 | 1.5267 | 60.60 | 2 | 76.2 | 1.4 | 49.4 | 7.4 |
| 0 0 19 | 1.5253 | 60.66 | 2 | 39.4 | 0.4 | 57.4 | 9.9 |
| 2 2 −2 | 1.5213 | 60.84 | 2 | 173.4 | 7.4 | 61.3 | 11.3 |
| 2 −2 1 | 1.5199 | 60.90 | 2 | 165.0 | 6.7 | 64.6 | 12.5 |
| 2 2 −3 | 1.5166 | 61.05 | 2 | 36.8 | 0.3 | 45.2 | 6.1 |
| 0 4 0 | 1.5160 | 61.08 | 2 | 172.9 | 7.3 | 66.8 | 13.3 |
| 0 4 −3 | 1.5145 | 61.14 | 2 | 162.3 | 6.4 | 47.9 | 6.8 |
| −2 2 2 | 1.5136 | 61.18 | 2 | 81.8 | 1.6 | 46.4 | 6.4 |
| 2 2 1 | 1.5104 | 61.33 | 2 | 108.4 | 2.8 | 53.6 | 8.5 |
| 2 0 10 | 1.4754 | 62.95 | 2 | 103.0 | 2.4 | 47.6 | 6.5 |
| −2 2 5 | 1.4720 | 63.11 | 2 | 125.2 | 3.6 | 48.6 | 6.7 |
| 0 2 −18 | 1.4666 | 63.37 | 2 | 82.6 | 1.5 | 47.0 | 6.2 |
| 2 2 4 | 1.4648 | 63.45 | 2 | 131.8 | 3.9 | 50.0 | 7.0 |
| 0 4 −7 | 1.4580 | 63.78 | 2 | 115.5 | 3.0 | 46.9 | 6.2 |
| 0 0 20 | 1.4491 | 64.23 | 2 | 410.8 | 36.9 | 141.4 | 55.3 |
| 1 1 17 | 1.4428 | 64.54 | 2 | 62.2 | 0.8 | 47.6 | 6.2 |
| 1 −1 18 | 1.4234 | 65.53 | 2 | 52.3 | 0.6 | 53.5 | 7.7 |
| 0 4 6 | 1.4174 | 65.84 | 2 | 103.1 | 2.2 | 52.1 | 7.3 |
| 1 1 −19 | 1.4042 | 66.54 | 2 | 92.9 | 1.7 | 61.3 | 9.9 |
| 2 −2 8 | 1.4033 | 66.58 | 2 | 86.3 | 1.5 | 48.9 | 6.3 |
| −2 2 8 | 1.4030 | 66.60 | 2 | 122.5 | 3.0 | 65.4 | 11.3 |
| 2 2 7 | 1.3932 | 67.13 | 2 | 143.2 | 4.1 | 75.0 | 14.6 |
| 2 2 −10 | 1.3865 | 67.50 | 2 | 182.3 | 6.5 | 50.5 | 6.6 |
| 0 4 −10 | 1.3851 | 67.58 | 2 | 118.9 | 2.8 | 68.7 | 12.1 |
| 0 2 18 | 1.3812 | 67.79 | 2 | 124.9 | 3.0 | 60.3 | 9.3 |
| −2 2 9 | 1.3758 | 68.09 | 2 | 163.4 | 5.2 | 77.6 | 15.4 |
| 2 2 8 | 1.3655 | 68.68 | 2 | 142.2 | 3.8 | 71.6 | 12.9 |
| 1 −1 19 | 1.3639 | 68.78 | 2 | 109.5 | 2.3 | 55.2 | 7.7 |
| 0 4 −11 | 1.3571 | 69.17 | 2 | 251.5 | 11.8 | 82.5 | 17.0 |
| 2 −2 10 | 1.3476 | 69.72 | 2 | 175.1 | 5.6 | 62.1 | 9.5 |
| −2 2 10 | 1.3473 | 69.74 | 2 | 137.5 | 3.5 | 49.6 | 6.1 |

### Limits

As a test, six supercells were drawn from the harmonic phonons' own distribution of displacements, with zero-point motion. This is the rms force that the harmonic constants miss in them, as a share of the whole, at the first of 100, 300 and 600 K where it passes 40%. The test's supercell is smaller than the phonons', and has harmonic constants of its own. A large share need not shift an element's mean frequency much.

| T (K) | All atoms of S611 | S | V | Fe | Te |
| --- | --- | --- | --- | --- | --- |
| 300 | 31% | 28% | 31% | 34% | 42% |
| 600 | 44% | 40% | 45% | 47% | 57% |

Texture, absorption, anomalous scattering and diffuse scattering are left out. The peaks' angles have no error bar, since the learned potential's relaxed structure is too far from DFT's for their lines to be compared. The neutron pattern is the nuclei's alone, with no magnetic lines. For these phonons DFT's structure of S611 was relaxed afresh in the learned potential, which changed it by −0.8% in volume and up to 0.30 Å in an atom's place. Only the thermal motion and expansion come from the result, which can differ from the search's structure too. With the force constants interpolated between the supercell's own wave vectors, S611 has imaginary modes down to 2.30i THz, which are left out of any sum that meets them. At q = (−1/5, −4/15, −4/15) in the conventional cell's reciprocal axes, interpolation gives 2.30i THz, and a supercell that holds that wave vector gives 2.27i THz. So the structure may distort when cold, and values that hang on the lowest modes are unsure. In S611 44% of the rms force at 600 K isn't harmonic, so its values at that temperature and above are rough. For Te in S611 42% of the rms force isn't harmonic at 300 K, so that element's motion is rough from there. No separate long-range electric term is added to the phonons, so the splitting of longitudinal from transverse optical modes is missing at Γ and rough near it. Fluorescence from Fe would raise the background at this wavelength (copper Kα₁).

## Local structure and the atoms' vibrations of polymorph S611

The phonons here are calculated in the learned interatomic potential that was used for the structure search.

Total scattering and X-ray absorption fine structure see distances between atoms, blurred by vibration. Neighbours tend to move together, so the blur is less than their separate motions would give. For two atoms joined by the unit vector d, the mean square relative displacement is σ² = d·U₁·d + d·U₂·d − 2⟨(d·u₁)(d·u₂)⟩, where U is an atom's own mean square displacement and the last term is summed over all the phonons with their phases.

### Polymorph S611

The phonons are the learned potential's, from a supercell of 2278 atoms and a mesh of 20×10×2 wave vectors. Distances are those of its static structure, with no thermal expansion.

#### Near contacts

Each row is a set of contacts that symmetry makes equal, in the first shell of its two elements. Two elements are listed if their shortest distance is within 1.25 times the larger of their nearest-neighbour distances. A shell ends at the widest gap in their distances that begins within 1.35 times the shortest. σ² is in Å². The last column is the share of the two atoms' separate motion at 300 K that their moving together removes.

| Pair | Length (Å) | In the primitive cell | σ² at 20 K | σ² at 100 K | σ² at 200 K | σ² at 300 K | σ² at 450 K | σ² at 600 K | Correlation |
| --- | --- | --- | --- | --- | --- | --- | --- | --- | --- |
| V–S | 2.371 | 1 | 0.0030 | 0.0033 | 0.0043 | 0.0056 | 0.0079 | 0.0103 | 75% |
| V–S | 2.371 | 1 | 0.0030 | 0.0033 | 0.0043 | 0.0056 | 0.0079 | 0.0103 | 75% |
| V–S | 2.376 | 2 | 0.0030 | 0.0032 | 0.0042 | 0.0055 | 0.0077 | 0.0100 | 76% |
| V–S | 2.376 | 2 | 0.0030 | 0.0032 | 0.0042 | 0.0055 | 0.0077 | 0.0100 | 76% |
| V–S | 2.383 | 2 | 0.0031 | 0.0034 | 0.0044 | 0.0058 | 0.0082 | 0.0107 | 74% |
| V–S | 2.383 | 2 | 0.0031 | 0.0034 | 0.0044 | 0.0058 | 0.0082 | 0.0107 | 74% |
| V–S | 2.404 | 1 | 0.0031 | 0.0034 | 0.0044 | 0.0059 | 0.0083 | 0.0108 | 74% |
| V–S | 2.405 | 1 | 0.0031 | 0.0034 | 0.0044 | 0.0059 | 0.0083 | 0.0108 | 74% |
| V–S | 2.500 | 1 | 0.0037 | 0.0044 | 0.0065 | 0.0090 | 0.0129 | 0.0169 | 54% |
| V–S | 2.501 | 1 | 0.0037 | 0.0045 | 0.0065 | 0.0090 | 0.0129 | 0.0169 | 54% |
| V–S | 2.511 | 2 | 0.0037 | 0.0045 | 0.0066 | 0.0091 | 0.0132 | 0.0173 | 54% |
| V–S | 2.511 | 2 | 0.0037 | 0.0045 | 0.0066 | 0.0091 | 0.0132 | 0.0173 | 54% |
| V–S | 2.526 | 1 | 0.0038 | 0.0046 | 0.0068 | 0.0095 | 0.0137 | 0.0180 | 52% |
| V–S | 2.527 | 2 | 0.0038 | 0.0046 | 0.0068 | 0.0095 | 0.0137 | 0.0180 | 52% |
| V–S | 2.527 | 1 | 0.0038 | 0.0046 | 0.0068 | 0.0095 | 0.0137 | 0.0180 | 52% |
| V–S | 2.564 | 1 | 0.0040 | 0.0049 | 0.0073 | 0.0102 | 0.0148 | 0.0194 | 49% |
| V–S | 2.564 | 1 | 0.0040 | 0.0049 | 0.0073 | 0.0102 | 0.0148 | 0.0194 | 49% |
| Fe–S | 2.469 | 2 | 0.0037 | 0.0044 | 0.0064 | 0.0088 | 0.0126 | 0.0166 | 54% |
| Fe–S | 2.470 | 2 | 0.0037 | 0.0044 | 0.0064 | 0.0088 | 0.0126 | 0.0166 | 54% |
| Fe–S | 2.480 | 1 | 0.0038 | 0.0045 | 0.0067 | 0.0092 | 0.0133 | 0.0175 | 53% |
| Fe–S | 2.480 | 2 | 0.0038 | 0.0045 | 0.0066 | 0.0092 | 0.0132 | 0.0173 | 52% |
| Fe–S | 2.481 | 1 | 0.0038 | 0.0045 | 0.0067 | 0.0092 | 0.0133 | 0.0175 | 52% |
| Fe–S | 2.481 | 2 | 0.0038 | 0.0045 | 0.0065 | 0.0091 | 0.0130 | 0.0171 | 52% |
| Fe–S | 2.481 | 2 | 0.0038 | 0.0045 | 0.0066 | 0.0091 | 0.0132 | 0.0173 | 52% |
| Fe–S | 2.482 | 2 | 0.0038 | 0.0045 | 0.0067 | 0.0092 | 0.0133 | 0.0175 | 51% |
| Fe–S | 2.482 | 2 | 0.0038 | 0.0045 | 0.0067 | 0.0092 | 0.0133 | 0.0175 | 51% |
| Fe–S | 2.484 | 2 | 0.0039 | 0.0046 | 0.0068 | 0.0094 | 0.0136 | 0.0179 | 51% |
| Fe–S | 2.485 | 2 | 0.0038 | 0.0045 | 0.0067 | 0.0092 | 0.0133 | 0.0175 | 51% |
| Fe–S | 2.487 | 2 | 0.0040 | 0.0048 | 0.0071 | 0.0099 | 0.0143 | 0.0188 | 50% |
| Fe–S | 2.487 | 2 | 0.0039 | 0.0046 | 0.0069 | 0.0095 | 0.0137 | 0.0181 | 50% |
| Fe–S | 2.488 | 2 | 0.0038 | 0.0046 | 0.0068 | 0.0094 | 0.0136 | 0.0179 | 50% |
| Fe–S | 2.488 | 2 | 0.0038 | 0.0046 | 0.0068 | 0.0094 | 0.0136 | 0.0179 | 50% |
| Fe–S | 2.488 | 2 | 0.0038 | 0.0046 | 0.0067 | 0.0093 | 0.0135 | 0.0177 | 51% |
| Fe–S | 2.489 | 2 | 0.0038 | 0.0046 | 0.0067 | 0.0093 | 0.0135 | 0.0177 | 50% |
| Fe–S | 2.489 | 2 | 0.0039 | 0.0047 | 0.0069 | 0.0096 | 0.0138 | 0.0182 | 50% |
| Fe–S | 2.490 | 2 | 0.0039 | 0.0047 | 0.0069 | 0.0096 | 0.0139 | 0.0183 | 50% |
| Fe–S | 2.492 | 2 | 0.0041 | 0.0049 | 0.0073 | 0.0101 | 0.0147 | 0.0193 | 50% |
| Fe–S | 2.492 | 2 | 0.0041 | 0.0048 | 0.0072 | 0.0101 | 0.0146 | 0.0192 | 49% |
| Fe–S | 2.494 | 2 | 0.0041 | 0.0049 | 0.0073 | 0.0102 | 0.0147 | 0.0193 | 49% |
| Fe–S | 2.494 | 1 | 0.0040 | 0.0048 | 0.0071 | 0.0099 | 0.0144 | 0.0189 | 50% |
| Fe–S | 2.495 | 1 | 0.0039 | 0.0047 | 0.0070 | 0.0097 | 0.0141 | 0.0185 | 50% |
| Fe–S | 2.495 | 1 | 0.0039 | 0.0048 | 0.0071 | 0.0099 | 0.0144 | 0.0189 | 50% |
| Fe–S | 2.496 | 1 | 0.0039 | 0.0048 | 0.0073 | 0.0102 | 0.0147 | 0.0194 | 49% |
| Fe–S | 2.497 | 1 | 0.0039 | 0.0048 | 0.0073 | 0.0102 | 0.0147 | 0.0194 | 48% |
| Fe–S | 2.497 | 1 | 0.0039 | 0.0048 | 0.0071 | 0.0099 | 0.0143 | 0.0188 | 49% |
| Fe–S | 2.498 | 1 | 0.0040 | 0.0049 | 0.0073 | 0.0102 | 0.0148 | 0.0195 | 49% |
| Fe–S | 2.498 | 1 | 0.0039 | 0.0047 | 0.0070 | 0.0098 | 0.0142 | 0.0186 | 49% |
| Fe–S | 2.498 | 1 | 0.0040 | 0.0049 | 0.0073 | 0.0102 | 0.0148 | 0.0195 | 49% |
| Fe–S | 2.499 | 1 | 0.0039 | 0.0047 | 0.0071 | 0.0098 | 0.0142 | 0.0187 | 49% |
| Fe–S | 2.500 | 1 | 0.0042 | 0.0050 | 0.0076 | 0.0106 | 0.0153 | 0.0202 | 49% |
| Fe–S | 2.502 | 1 | 0.0040 | 0.0049 | 0.0074 | 0.0103 | 0.0149 | 0.0196 | 48% |
| Fe–S | 2.502 | 1 | 0.0040 | 0.0048 | 0.0071 | 0.0100 | 0.0144 | 0.0189 | 49% |
| Fe–S | 2.502 | 1 | 0.0040 | 0.0048 | 0.0073 | 0.0101 | 0.0146 | 0.0192 | 48% |
| Fe–S | 2.502 | 1 | 0.0042 | 0.0051 | 0.0077 | 0.0108 | 0.0157 | 0.0207 | 49% |
| Fe–S | 2.504 | 1 | 0.0040 | 0.0050 | 0.0075 | 0.0105 | 0.0152 | 0.0200 | 48% |
| Fe–S | 2.504 | 1 | 0.0042 | 0.0051 | 0.0077 | 0.0108 | 0.0156 | 0.0206 | 48% |
| Fe–S | 2.506 | 1 | 0.0042 | 0.0051 | 0.0078 | 0.0109 | 0.0158 | 0.0208 | 48% |
| Te–S | 3.254 | 1 | 0.0044 | 0.0079 | 0.0138 | 0.0200 | 0.0296 | 0.0393 | 20% |
| Te–S | 3.254 | 1 | 0.0044 | 0.0078 | 0.0137 | 0.0200 | 0.0296 | 0.0392 | 20% |
| Te–S | 3.334 | 1 | 0.0045 | 0.0081 | 0.0142 | 0.0207 | 0.0306 | 0.0406 | 17% |
| Te–S | 3.334 | 1 | 0.0045 | 0.0081 | 0.0142 | 0.0207 | 0.0306 | 0.0406 | 17% |
| Te–S | 3.627 | 1 | 0.0057 | 0.0137 | 0.0255 | 0.0377 | 0.0561 | 0.0746 | 7% |
| Te–S | 3.630 | 1 | 0.0057 | 0.0136 | 0.0252 | 0.0371 | 0.0552 | 0.0735 | 7% |
| Te–S | 3.633 | 1 | 0.0058 | 0.0139 | 0.0258 | 0.0381 | 0.0567 | 0.0754 | 7% |
| Te–S | 3.636 | 1 | 0.0057 | 0.0136 | 0.0253 | 0.0373 | 0.0556 | 0.0739 | 7% |
| Te–S | 3.712 | 1 | 0.0056 | 0.0130 | 0.0241 | 0.0355 | 0.0529 | 0.0703 | 6% |
| Te–S | 3.714 | 1 | 0.0056 | 0.0133 | 0.0246 | 0.0363 | 0.0540 | 0.0719 | 6% |
| Te–S | 3.718 | 1 | 0.0056 | 0.0130 | 0.0240 | 0.0354 | 0.0527 | 0.0700 | 6% |
| Te–S | 3.721 | 1 | 0.0057 | 0.0134 | 0.0249 | 0.0367 | 0.0547 | 0.0727 | 6% |
| V–Fe | 2.963 | 1 | 0.0044 | 0.0062 | 0.0104 | 0.0151 | 0.0222 | 0.0294 | 24% |
| V–Fe | 2.964 | 1 | 0.0045 | 0.0063 | 0.0105 | 0.0152 | 0.0223 | 0.0296 | 24% |
| V–Fe | 2.975 | 1 | 0.0044 | 0.0061 | 0.0103 | 0.0148 | 0.0218 | 0.0289 | 25% |
| V–Fe | 2.976 | 1 | 0.0044 | 0.0062 | 0.0103 | 0.0149 | 0.0219 | 0.0291 | 24% |
| Fe–Fe | 2.900 | 1 | 0.0041 | 0.0055 | 0.0091 | 0.0131 | 0.0192 | 0.0255 | 34% |
| Fe–Fe | 2.901 | 1 | 0.0041 | 0.0055 | 0.0091 | 0.0131 | 0.0193 | 0.0255 | 34% |
| Fe–Fe | 2.904 | 1 | 0.0043 | 0.0060 | 0.0101 | 0.0145 | 0.0214 | 0.0284 | 30% |
| Fe–Fe | 2.904 | 1 | 0.0043 | 0.0060 | 0.0101 | 0.0145 | 0.0214 | 0.0283 | 31% |
| Fe–Fe | 2.909 | 1 | 0.0043 | 0.0061 | 0.0102 | 0.0147 | 0.0217 | 0.0287 | 29% |
| Fe–Fe | 2.911 | 1 | 0.0043 | 0.0061 | 0.0102 | 0.0147 | 0.0216 | 0.0287 | 29% |
| Fe–Fe | 3.474 | 1 | 0.0051 | 0.0079 | 0.0137 | 0.0200 | 0.0296 | 0.0392 | 18% |
| Fe–Fe | 3.474 | 1 | 0.0051 | 0.0079 | 0.0137 | 0.0200 | 0.0297 | 0.0394 | 18% |
| Fe–Fe | 3.474 | 1 | 0.0051 | 0.0079 | 0.0139 | 0.0202 | 0.0300 | 0.0398 | 16% |
| Fe–Fe | 3.474 | 1 | 0.0050 | 0.0077 | 0.0135 | 0.0196 | 0.0290 | 0.0385 | 17% |
| Fe–Fe | 3.474 | 1 | 0.0051 | 0.0079 | 0.0138 | 0.0201 | 0.0297 | 0.0394 | 16% |
| Fe–Fe | 3.474 | 1 | 0.0051 | 0.0080 | 0.0140 | 0.0204 | 0.0302 | 0.0400 | 17% |
| Fe–Fe | 3.474 | 1 | 0.0051 | 0.0080 | 0.0140 | 0.0204 | 0.0302 | 0.0401 | 17% |
| Fe–Fe | 3.474 | 1 | 0.0051 | 0.0079 | 0.0139 | 0.0202 | 0.0300 | 0.0398 | 17% |
| Fe–Fe | 3.474 | 1 | 0.0050 | 0.0077 | 0.0134 | 0.0196 | 0.0290 | 0.0385 | 17% |
| Fe–Fe | 3.474 | 1 | 0.0051 | 0.0079 | 0.0138 | 0.0201 | 0.0297 | 0.0394 | 16% |
| Fe–Fe | 3.481 | 1 | 0.0052 | 0.0081 | 0.0143 | 0.0208 | 0.0308 | 0.0409 | 16% |
| Fe–Fe | 3.481 | 1 | 0.0052 | 0.0081 | 0.0143 | 0.0208 | 0.0308 | 0.0409 | 16% |
| Fe–Fe | 3.482 | 1 | 0.0052 | 0.0081 | 0.0143 | 0.0208 | 0.0308 | 0.0409 | 16% |
| Fe–Fe | 3.482 | 1 | 0.0052 | 0.0081 | 0.0143 | 0.0208 | 0.0308 | 0.0409 | 16% |
| Fe–Fe | 3.499 | 2 | 0.0051 | 0.0081 | 0.0142 | 0.0207 | 0.0306 | 0.0406 | 16% |
| Fe–Fe | 3.499 | 2 | 0.0051 | 0.0079 | 0.0137 | 0.0200 | 0.0296 | 0.0393 | 17% |
| Fe–Fe | 3.502 | 2 | 0.0051 | 0.0080 | 0.0140 | 0.0205 | 0.0303 | 0.0402 | 16% |
| Fe–Fe | 3.515 | 2 | 0.0051 | 0.0080 | 0.0140 | 0.0204 | 0.0302 | 0.0400 | 17% |
| Fe–Fe | 3.518 | 2 | 0.0051 | 0.0080 | 0.0141 | 0.0205 | 0.0304 | 0.0404 | 16% |
| Fe–Fe | 3.518 | 2 | 0.0051 | 0.0078 | 0.0137 | 0.0199 | 0.0295 | 0.0391 | 17% |
| Fe–Fe | 3.535 | 2 | 0.0051 | 0.0080 | 0.0140 | 0.0204 | 0.0301 | 0.0400 | 18% |
| Fe–Fe | 3.535 | 2 | 0.0051 | 0.0080 | 0.0140 | 0.0204 | 0.0302 | 0.0400 | 18% |
| Fe–Fe | 3.553 | 2 | 0.0048 | 0.0072 | 0.0125 | 0.0181 | 0.0268 | 0.0356 | 21% |
| Fe–Fe | 3.557 | 2 | 0.0048 | 0.0072 | 0.0124 | 0.0180 | 0.0267 | 0.0354 | 21% |
| Fe–Fe | 3.570 | 1 | 0.0047 | 0.0069 | 0.0119 | 0.0173 | 0.0255 | 0.0338 | 21% |
| Fe–Fe | 3.574 | 1 | 0.0047 | 0.0069 | 0.0119 | 0.0173 | 0.0255 | 0.0338 | 22% |
| Te–Te | 2.729 | 1 | 0.0015 | 0.0019 | 0.0030 | 0.0042 | 0.0061 | 0.0081 | 84% |
| Te–Te | 2.729 | 1 | 0.0015 | 0.0019 | 0.0030 | 0.0042 | 0.0061 | 0.0081 | 84% |
| Te–Te | 3.021 | 1 | 0.0030 | 0.0064 | 0.0119 | 0.0176 | 0.0262 | 0.0349 | 54% |
| Te–Te | 3.021 | 1 | 0.0030 | 0.0064 | 0.0119 | 0.0176 | 0.0262 | 0.0349 | 54% |
| Te–Te | 3.076 | 1 | 0.0031 | 0.0068 | 0.0128 | 0.0189 | 0.0281 | 0.0375 | 50% |
| Te–Te | 3.076 | 1 | 0.0031 | 0.0068 | 0.0127 | 0.0188 | 0.0281 | 0.0374 | 50% |
| Te–Te | 3.474 | 1 | 0.0062 | 0.0193 | 0.0378 | 0.0564 | 0.0844 | 0.1125 | 63% |
| Te–Te | 3.474 | 1 | 0.0070 | 0.0234 | 0.0460 | 0.0687 | 0.1028 | 0.1370 | 59% |
| Te–Te | 3.474 | 1 | 0.0062 | 0.0196 | 0.0384 | 0.0573 | 0.0858 | 0.1143 | 63% |
| Te–Te | 3.474 | 1 | 0.0070 | 0.0232 | 0.0456 | 0.0681 | 0.1020 | 0.1360 | 59% |

Where a shell is narrow, a measurement sees its thermal σ² and the static variance of its lengths added together. By kind, and split at any gap of over 0.2 Å, these are:

| Pair | Contacts in the primitive cell | Mean length (Å) | Static variance (Å²) | Thermal σ² at 20 K (Å²) | At 300 K | Range of lengths (Å) | Range of σ² at 300 K |
| --- | --- | --- | --- | --- | --- | --- | --- |
| V–S | 24 | 2.453 | 0.0052 | 0.0034 | 0.0076 | 2.371 to 2.564 | 0.0055 to 0.0102 |
| Fe–S | 60 | 2.489 | 0.0001 | 0.0039 | 0.0097 | 2.469 to 2.506 | 0.0088 to 0.0109 |
| Te–S from 3.25 Å | 4 | 3.294 | 0.0016 | 0.0045 | 0.0204 | 3.254 to 3.334 | 0.0200 to 0.0207 |
| Te–S from 3.63 Å | 8 | 3.674 | 0.0018 | 0.0057 | 0.0368 | 3.627 to 3.721 | 0.0354 to 0.0381 |
| V–Fe | 4 | 2.970 | 0.0000 | 0.0044 | 0.0150 | 2.963 to 2.976 | 0.0148 to 0.0152 |
| Fe–Fe from 2.90 Å | 6 | 2.905 | 0.0000 | 0.0042 | 0.0141 | 2.900 to 2.911 | 0.0131 to 0.0147 |
| Fe–Fe from 3.47 Å | 36 | 3.508 | 0.0010 | 0.0050 | 0.0199 | 3.474 to 3.574 | 0.0173 to 0.0208 |
| Te–Te from 2.73 Å | 2 | 2.729 | 0.0000 | 0.0015 | 0.0042 | 2.729 to 2.729 | 0.0042 to 0.0042 |
| Te–Te from 3.02 Å | 4 | 3.049 | 0.0008 | 0.0031 | 0.0182 | 3.021 to 3.076 | 0.0176 to 0.0189 |
| Te–Te from 3.47 Å | 4 | 3.474 | 0.0000 | 0.0066 | 0.0626 | 3.474 to 3.474 | 0.0564 to 0.0687 |

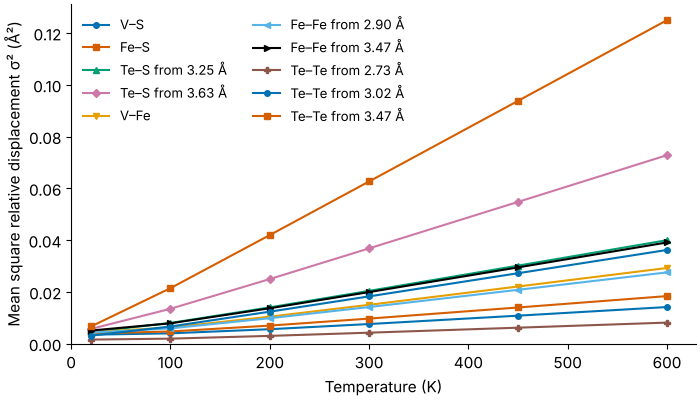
The mean σ² of each kind of near contact in S611. A stiff bond has a small value that rises slowly.

#### Pair distribution

Every pair within 13.5 Å adds a Gaussian of variance σ² at its distance. With ρᵢⱼ(r) the pairs of two elements per Å and per atom, each counted from both of its atoms, ρ the atoms per Å³ and w an element's weight, G(r) = Σ wᵢ·wⱼ·ρᵢⱼ(r)/(⟨w⟩²·r) − 4πr·ρ. Here ρ = 1/17.823. For X-rays w is taken as the atomic number, and for neutrons it is the natural element's scattering length in pymatgen's table. That length is negative for V, whose pairs with the other elements give negative peaks. At 300 K, in 1/Å²:

| r (Å) | X-rays | neutrons |
| --- | --- | --- |
| 1.20 | −0.85 | −0.85 |
| 1.30 | −0.92 | −0.92 |
| 1.40 | −0.99 | −0.99 |
| 1.50 | −1.06 | −1.06 |
| 1.60 | −1.13 | −1.13 |
| 1.70 | −1.20 | −1.20 |
| 1.80 | −1.27 | −1.27 |
| 1.90 | −1.34 | −1.34 |
| 2.00 | −1.41 | −1.41 |
| 2.10 | −1.48 | −1.48 |
| 2.20 | −1.42 | −1.45 |
| 2.30 | −0.28 | −0.50 |
| 2.40 | 2.48 | 2.93 |
| 2.50 | 3.34 | 4.92 |
| 2.60 | 1.00 | 1.71 |
| 2.70 | −0.04 | −0.51 |
| 2.80 | −0.57 | −0.52 |
| 2.90 | −0.62 | −0.24 |
| 3.00 | −0.36 | −0.64 |
| 3.10 | −0.57 | −1.24 |
| 3.20 | −0.70 | −0.98 |
| 3.30 | 0.08 | 0.92 |
| 3.40 | 1.99 | 4.35 |
| 3.50 | 3.22 | 6.40 |
| 3.60 | 1.82 | 4.35 |
| 3.70 | −0.44 | 0.66 |
| 3.80 | −1.70 | −1.60 |
| 3.90 | −1.99 | −2.33 |
| 4.00 | −1.59 | −2.25 |
| 4.10 | −0.69 | −1.46 |
| 4.20 | 0.42 | −0.03 |
| 4.30 | 1.13 | 1.39 |
| 4.40 | 1.39 | 2.62 |
| 4.50 | 1.66 | 3.65 |
| 4.60 | 1.54 | 3.20 |
| 4.70 | 0.82 | 1.50 |
| 4.80 | 0.17 | 0.26 |
| 4.90 | −0.36 | −0.40 |
| 5.00 | −1.20 | −1.29 |
| 5.10 | −2.06 | −2.40 |
| 5.20 | −2.29 | −2.98 |
| 5.30 | −1.64 | −2.44 |
| 5.40 | −0.02 | −0.50 |
| 5.50 | 1.55 | 1.64 |
| 5.60 | 1.39 | 1.65 |
| 5.70 | −0.03 | 0.05 |
| 5.80 | −0.54 | −0.30 |
| 5.90 | 0.46 | 1.48 |
| 6.00 | 1.68 | 3.61 |
| 6.10 | 1.31 | 3.63 |
| 6.20 | −0.64 | 1.19 |
| 6.30 | −2.41 | −1.62 |
| 6.40 | −3.04 | −3.00 |
| 6.50 | −2.53 | −2.51 |
| 6.60 | −1.05 | −0.45 |
| 6.70 | 0.92 | 2.19 |
| 6.80 | 2.41 | 3.94 |
| 6.90 | 2.53 | 3.97 |
| 7.00 | 1.30 | 2.46 |
| 7.10 | −0.23 | 0.36 |
| 7.20 | −0.74 | −0.83 |
| 7.30 | 0.25 | 0.02 |
| 7.40 | 1.74 | 2.02 |
| 7.50 | 2.14 | 2.82 |
| 7.60 | 1.16 | 1.64 |
| 7.70 | 0.04 | 0.19 |
| 7.80 | −0.47 | −0.25 |
| 7.90 | −0.85 | −0.43 |
| 8.00 | −1.24 | −0.91 |

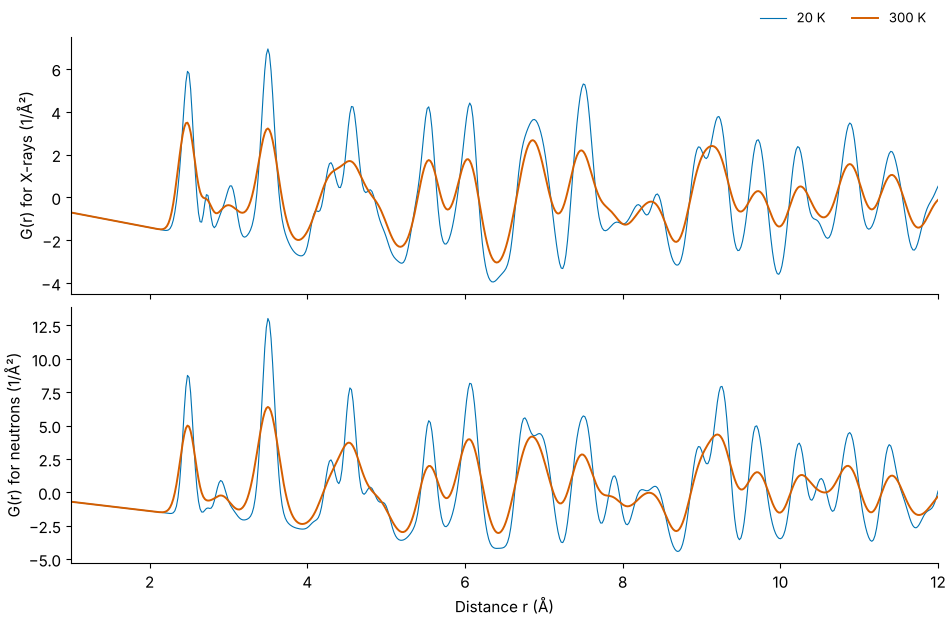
The reduced pair distribution function of S611 at 20 and 300 K, weighted for X-rays and for neutrons. The peaks' widths come from harmonic vibration alone, with no instrument's blur.

#### Kinetic energies and isotopes

An atom's kinetic energy K is half of its share of every mode's energy, and its mean force constant is its mass times its mean square angular frequency. K exceeds the classical 3kT/2 by an amount that, when hot, goes as the force constant over the mass, so among one element's sites the stiffest draws the heavy isotopes most. Modes too soft to count elsewhere are given their classical energy here. For a nominal isotope one unit heavier than the element's mean mass m, whether or not it has one, ln β = (K/kT − 3/2)/(m + 1), to first order in the mass. For the first site below at 300 K that is (43.650/25.852 − 1.5)/(32.06 + 1) = 5.70×10⁻³. Between two phases at equilibrium the difference of their 1000 ln β is the vibrational part of the fractionation, per thousand. In the heaviest elements the nucleus's size matters more.

| Element | Atoms | Nearest neighbour (Å) | K at 20 K (meV) | K at 300 K | K at 600 K | Force constant (N/m) | 1000 ln β at 300 K | At 600 K |
| --- | --- | --- | --- | --- | --- | --- | --- | --- |
| S | 1 | 2.376 | 22.823 | 43.650 | 80.050 | 128 | 5.70 | 1.46 |
| S | 1 | 2.376 | 22.822 | 43.649 | 80.050 | 128 | 5.70 | 1.46 |
| S | 1 | 2.482 | 23.716 | 43.751 | 80.097 | 130 | 5.82 | 1.49 |
| S | 1 | 2.482 | 23.712 | 43.749 | 80.096 | 130 | 5.82 | 1.49 |
| S | 1 | 2.470 | 23.070 | 43.539 | 79.988 | 125 | 5.57 | 1.42 |
| S | 1 | 2.469 | 23.031 | 43.523 | 79.980 | 124 | 5.55 | 1.42 |
| S | 1 | 2.487 | 20.886 | 42.720 | 79.564 | 103 | 4.61 | 1.17 |
| S | 1 | 2.481 | 22.857 | 43.452 | 79.943 | 122 | 5.47 | 1.40 |
| S | 1 | 2.371 | 22.705 | 43.603 | 80.026 | 127 | 5.65 | 1.44 |
| S | 1 | 2.371 | 22.703 | 43.602 | 80.025 | 127 | 5.64 | 1.44 |
| S | 1 | 2.488 | 24.243 | 43.973 | 80.213 | 136 | 6.08 | 1.55 |
| S | 1 | 2.488 | 24.236 | 43.971 | 80.212 | 136 | 6.08 | 1.55 |
| S | 1 | 2.481 | 22.883 | 43.460 | 79.947 | 122 | 5.48 | 1.40 |
| S | 1 | 2.480 | 22.838 | 43.441 | 79.937 | 122 | 5.46 | 1.39 |
| S | 1 | 2.492 | 20.847 | 42.705 | 79.556 | 102 | 4.59 | 1.17 |
| S | 1 | 2.484 | 22.825 | 43.439 | 79.936 | 122 | 5.45 | 1.39 |
| V | 1 | 2.383 | 15.455 | 41.369 | 78.878 | 107 | 1.93 | 0.49 |
| V | 1 | 2.383 | 15.452 | 41.368 | 78.877 | 107 | 1.93 | 0.49 |
| V | 1 | 2.371 | 15.697 | 41.477 | 78.934 | 112 | 2.01 | 0.51 |
| V | 1 | 2.371 | 15.695 | 41.476 | 78.934 | 112 | 2.01 | 0.51 |
| Fe | 1 | 2.481 | 12.612 | 40.341 | 78.346 | 70 | 1.06 | 0.27 |
| Fe | 1 | 2.480 | 12.641 | 40.348 | 78.349 | 71 | 1.07 | 0.27 |
| Fe | 1 | 2.487 | 12.329 | 40.269 | 78.309 | 67 | 1.01 | 0.26 |
| Fe | 1 | 2.485 | 12.695 | 40.362 | 78.357 | 71 | 1.08 | 0.27 |
| Fe | 1 | 2.484 | 12.352 | 40.274 | 78.311 | 67 | 1.02 | 0.26 |
| Fe | 1 | 2.470 | 12.519 | 40.321 | 78.336 | 69 | 1.05 | 0.27 |
| Fe | 1 | 2.469 | 12.550 | 40.328 | 78.340 | 70 | 1.05 | 0.27 |
| Fe | 1 | 2.489 | 12.341 | 40.270 | 78.310 | 67 | 1.02 | 0.26 |
| Fe | 1 | 2.481 | 12.699 | 40.364 | 78.358 | 71 | 1.08 | 0.27 |
| Fe | 1 | 2.487 | 12.337 | 40.270 | 78.309 | 67 | 1.01 | 0.26 |
| Te | 1 | 2.729 | 7.936 | 39.472 | 77.905 | 71 | 0.21 | 0.05 |
| Te | 1 | 2.729 | 7.874 | 39.468 | 77.903 | 70 | 0.21 | 0.05 |
| Te | 1 | 2.729 | 7.934 | 39.471 | 77.905 | 71 | 0.21 | 0.05 |
| Te | 1 | 2.729 | 7.875 | 39.468 | 77.903 | 70 | 0.21 | 0.05 |

### Limits

As a test, six supercells were drawn from the harmonic phonons' own distribution of displacements, with zero-point motion. This is the rms force that the harmonic constants miss in them, as a share of the whole, at the first of 100, 300 and 600 K where it passes 40%. The test's supercell is smaller than the phonons', and has harmonic constants of its own. A large share need not shift an element's mean frequency much.

| T (K) | All atoms of S611 | S | V | Fe | Te |
| --- | --- | --- | --- | --- | --- |
| 300 | 31% | 28% | 31% | 34% | 42% |
| 600 | 44% | 40% | 45% | 47% | 57% |

The motion is harmonic, so the peaks are symmetric. These values have no error bar of their own. For these phonons DFT's structure of S611 was relaxed afresh in the learned potential, which changed it by −0.8% in volume and up to 0.30 Å in an atom's place. The phonons are those of the result, which can differ from the search's structure too. With the force constants interpolated between the supercell's own wave vectors, S611 has imaginary modes down to 2.30i THz, which are left out of any sum that meets them. At q = (−1/5, −4/15, −4/15) in the conventional cell's reciprocal axes, interpolation gives 2.30i THz, and a supercell that holds that wave vector gives 2.27i THz. So the structure may distort when cold, and values that hang on the lowest modes are unsure. The potential has no spins, so magnetic order, its heat capacity and its coupling to the lattice are left out. In S611 44% of the rms force at 600 K isn't harmonic, so its values at that temperature and above are rough. For Te in S611 42% of the rms force isn't harmonic at 300 K, so that element's motion is rough from there. No separate long-range electric term is added to the phonons, so the splitting of longitudinal from transverse optical modes is missing at Γ and rough near it. A shell ends at the widest gap in its distances that begins within 1.35 times the shortest. For loose contacts a small change of structure can move that end far, so their counts and means can't be compared between polymorphs. The Te–S contacts stop at 3.721 Å, and the next is at 4.752 Å.
